# Simulated properties of GdTlSnS4, polymorph S16

The nominal charges in GdTlSnS4 are Gd +3, Tl +1, Sn +4 and S -2. A structure search gave the polymorphs and their orderings their names. “The learned potential” is the interatomic potential of that search. Our DFT code, like VASP, is a plane-wave DFT code. r²SCAN+EpsX is a hybrid whose share of exact exchange is set by the crystal's calculated ε∞. These logs supplement a report on the compound, whose other calculations supply the inputs that aren't derived here.

S16, an ordered state, as partly relaxed in r²SCAN+rVV10 with no U, in fractional coordinates:
P1; a 3.810, b 11.317, c 15.737, α 88.5, β 90.0, γ 89.9
Gd 0.466 0.563 0.600
Gd 0.468 0.050 0.900
Gd 0.467 0.713 0.838
Gd 0.467 0.225 0.666
Tl 0.998 0.240 0.183
Tl 0.467 0.043 0.423
Tl 0.468 0.758 0.321
Tl 0.471 0.512 0.087
Sn 0.976 0.459 0.366
Sn 0.968 0.893 0.633
Sn 0.965 0.921 0.125
Sn 0.967 0.384 0.871
S 0.967 0.099 0.572
S 0.466 0.789 0.108
S 0.965 0.613 0.467
S 0.968 0.585 0.934
S 0.967 0.382 0.598
S 0.968 0.181 0.799
S 0.967 0.091 0.032
S 0.468 0.820 0.539
S 0.468 0.942 0.736
S 0.467 0.443 0.768
S 0.965 0.007 0.261
S 0.467 0.300 0.964
S 0.972 0.575 0.240
S 0.967 0.683 0.703
S 0.477 0.321 0.370
S 0.968 0.870 0.902
Gd has 7 or 8 S at 2.79–3.28 Å (uncounted ones from 3.36); Tl has 2 to 8 S at 2.88–3.52 Å (uncounted ones from 3.60); Sn has 4 or 6 S at 2.36–2.59 Å.
By those neighbours, the Gd polyhedra share corners, edges and faces with one another and form sheets; the Tl polyhedra share corners, edges and faces with one another and form chains; the Sn polyhedra share corners and edges with one another and form chains. All the bonds between cations and anions together form a three-dimensional network.

A calculation below may use another cell or other axes, or relax the structure again.

## Magnetism of GdTlSnS4, polymorph S16

These runs look for the magnetic ground state. They fix a Hubbard U, try several fillings of the open shells, and go on to compare spin orders where there are any to compare.

Starting structure, polymorph S16, from a relaxation in r²SCAN+rVV10 that didn't meet its tolerances
atoms  volume (Å³ an atom)
28     24.223

Our DFT code, linear response in r²SCAN+U, polymorph S16, in a first state, with U in = Gd 4.0 eV, cell repeated 2×1×1
Crystal: 56 atoms, lattice volume = 1356.487 Å³
Gd (atom 20 and its equivalents): n₀ = 7.0317, χ₀ = -0.0122 eV⁻¹, χ = -0.0118 eV⁻¹, U = 2.707 eV
Gd (atom 21 and its equivalents): n₀ = 7.0323, χ₀ = -0.0123 eV⁻¹, χ = -0.0119 eV⁻¹, U = 2.763 eV
Gd (atom 22 and its equivalents): n₀ = 7.0312, χ₀ = -0.0121 eV⁻¹, χ = -0.0117 eV⁻¹, U = 2.674 eV
Gd (atom 23 and its equivalents): n₀ = 7.0315, χ₀ = -0.0122 eV⁻¹, χ = -0.0118 eV⁻¹, U = 2.708 eV

Mean energy of the shell's filled levels (eV), polymorph S16, and the U at which r²SCAN+U meets HSE06: U in + (HSE06 − at U in) / (at U in + 1 − at U in)
element  measured from                      HSE06   at U in  at U in + 1  U (eV)
Gd       the mean of the filled S p levels  -4.038  -4.139   -4.676       3.81

Our DFT code, linear response in r²SCAN+U, polymorph S16, in the lowest state of the search below, with U in = Gd 3.81 eV, cell repeated 2×1×1
Crystal: 56 atoms, lattice volume = 1356.487 Å³
Gd (atom 20 and its equivalents): n₀ = 7.0327, χ₀ = -0.0127 eV⁻¹, χ = -0.0123 eV⁻¹, U = 2.762 eV
Gd (atom 21 and its equivalents): n₀ = 7.0334, χ₀ = -0.0129 eV⁻¹, χ = -0.0124 eV⁻¹, U = 2.814 eV
Gd (atom 22 and its equivalents): n₀ = 7.0323, χ₀ = -0.0127 eV⁻¹, χ = -0.0123 eV⁻¹, U = 2.733 eV
Gd (atom 23 and its equivalents): n₀ = 7.0326, χ₀ = -0.0127 eV⁻¹, χ = -0.0123 eV⁻¹, U = 2.763 eV

Mean energy of the shell's filled levels (eV), polymorph S16, and the U at which r²SCAN+U meets HSE06: U in + (HSE06 − at U in) / (at U in + 1 − at U in)
element  measured from                      HSE06   at U in  at U in + 1  U (eV)
Gd       the mean of the filled S p levels  -4.038  -4.035   -4.574       3.81

U by element, polymorph S16. The U used comes from the state before the last search, as the mean over that element's sites, and the last column is how far it moves when recalculated in that search's lowest state
element  U used (eV)  from              change (eV)
Gd       3.81         matched to HSE06  0.0

Occupation-matrix control in r²SCAN+U, polymorph S16, Gd with 7 electrons: 1 of 1 starts converged (its two orbital bases give 1 distinct high-spin filling), and the lowest 1 are listed
start                                              above lowest (eV an ion)  gap (eV)  moments (μB)
↑ x3 y3 z3 x(y2-z2) y(z2-x2) z(x2-y2) xyz, ↓ none  0.0000                    1.19      Gd |m| 7.01 to 7.02

Our DFT code, U-ramping in r²SCAN+U, polymorph S16 (some columns)
ramp step   1: up U = 0.0000 eV  F+E_penalty+E_count = -121898.87103927 eV  (n_scf = 26, accepted)
ramp step   2: up U = 0.2500 eV  F+E_penalty+E_count = -121898.83287248 eV  (n_scf = 9, accepted)
ramp step   3: up U = 0.5000 eV  F+E_penalty+E_count = -121898.79645946 eV  (n_scf = 9, accepted)
ramp step   4: up U = 1.0000 eV  F+E_penalty+E_count = -121898.72847937 eV  (n_scf = 10, accepted)
ramp step   5: up U = 1.5000 eV  F+E_penalty+E_count = -121898.66633038 eV  (n_scf = 9, accepted)
ramp step   6: up U = 2.2500 eV  F+E_penalty+E_count = -121898.58258808 eV  (n_scf = 10, accepted)
ramp step   7: up U = 3.0000 eV  F+E_penalty+E_count = -121898.50854035 eV  (n_scf = 10, accepted)
ramp step   8: up U = 3.7500 eV  F+E_penalty+E_count = -121898.44262016 eV  (n_scf = 10, accepted)
ramp step   9: up U = 3.8100 eV  F+E_penalty+E_count = -121898.43765777 eV  (n_scf = 7, accepted)

The routes to the ground state at that U, polymorph S16. Each is named for its start, which the run is free to leave. The fillings tried have the nominal charge's count of electrons, or one within an electron of it. Where none of them beat the state that the search began with, an element's lowest filling is that state's
route                          E (eV)         gap (eV)  moments (μB)
lowest of all                  -121898.43766  1.192     Gd +7.01,+7.01,+7.02,+7.01
each element's lowest filling  -121898.43766  1.192     Gd +7.01,+7.01,+7.02,+7.01
Our code's search              -121898.43766  1.192     Gd +7.01,+7.01,+7.02,+7.01
U-ramping                      -121898.43766  1.192     Gd +7.01,+7.01,+7.02,+7.01

The state that goes on, after relaxation of the cell and atoms in r²SCAN+U+D4, polymorph S16
state      atoms  volume (Å³ an atom)  space group  E (eV)         gap (eV)  moments (μB)
filling 1  28     24.77                Pm           -121902.65484  1.244     Gd +7.02,+7.02,+7.02,+7.02

The primitive cell to which the supercells and wavevectors below refer, and its spins, polymorph S16
a =   3.8249  -0.0022  -0.0022  (Å; length 3.825)
b =   0.0067  11.2589  -0.1342  (Å; length 11.260)
c =   0.0097   0.2490  16.1022  (Å; length 16.104)
element  fractional position   moment (μB)
Gd       0.4515 0.5617 0.6000  +7.02
Gd       0.4515 0.0602 0.8997  +7.02
Gd       0.4515 0.7217 0.8341  +7.02
Gd       0.4515 0.2231 0.6663  +7.02

Collinear spin orders in r²SCAN+U, polymorph S16: the lowest 14 of 52, each against parallel spins in its own supercell (rows of the matrix on the primitive cell)
supercell    spins         above parallel (meV a primitive cell)  gap (eV)
100/010/001  uudd          -16.309                                1.25
100/010/002  uudddduu      -16.293                                1.28
100/011/002  uuuddddu      -13.365                                1.29
100/011/002  uudddduu      -11.651                                1.29
100/011/002  udduduud      -11.638                                1.29
200/010/001  uuuudddd      -11.310                                1.29
101/010/002  uuuudddd      -11.304                                1.29
100/010/002  ududdudu      -11.083                                1.29
100/010/001  udud          -11.072                                1.29
101/011/002  uududdud      -9.554                                 1.29
100/010/002  uuuddddu      -9.321                                 1.29
100/010/001  uuud          -9.318                                 1.27
100/010/001  uudu          -9.271                                 1.27
101/011/003  uuduududdudd  -8.967                                 1.28

The order that is called the lowest from here on, polymorph S16
uudd in 100/010/001

Heisenberg fit, E = −Σ J s·s′ over pairs of unit spins within 13.0 Å, polymorph S16: 52 orders, rms energy 8.080 meV, rms miss of an order that is left out 0.113 meV
pair   distance (Å)  pairs a cell  J (meV)         error (meV)
Gd–Gd  3.82–3.83     4             0.338           0.012
Gd–Gd  3.95–3.96     2             -0.278          0.021
Gd–Gd  4.18–4.18     2             -0.223          0.021
Gd–Gd  5.50–5.50     4             -1.093          0.010
Gd–Gd  5.66–5.67     4             -0.658          0.010
Gd–Gd  6.24–6.25     2             -0.245          0.010
Gd–Gd  7.32–7.42     6             0.004           0.004
Gd–Gd  7.52–7.53     2             -0.023          0.010
Gd–Gd  7.65–7.65     4             0.003           0.013
Gd–Gd  8.34–8.44     7             0.000           0.003
Gd–Gd  8.44–8.44     1             -0.035          0.012
Gd–Gd  8.61–8.61     4             -0.016          0.010
Gd–Gd  8.72–8.72     4             0.001           0.010
Gd–Gd  9.87–9.88     4             -0.014          0.005
Gd–Gd  10.16–10.17   2             -0.002          0.008
Gd–Gd  10.65–10.73   8             0.004           0.004
Gd–Gd  10.86–10.86   4             -0.003          0.004
Gd–Gd  11.26–11.26   4             0.002           0.003
Gd–Gd  11.47–11.47   4             not determined
Gd–Gd  11.89–11.89   8             -0.000          0.002
Gd–Gd  12.14–12.21   8             not determined
Gd–Gd  12.46–12.49   2             0.000           0.007
Gd–Gd  12.58–12.63   2             0.006           0.006
Gd–Gd  12.72–12.73   4             -0.000          0.005

Our DFT code, HSE06, polymorph S16, the lowest order, run in supercell 100/010/002
Crystal: 56 atoms, lattice volume = 1387.123 Å³
Magnetization: 0.0000 μB (276.0000 up, 276.0000 down)
Absolute magnetization: 57.4000 μB (∫|ρ↑−ρ↓|, with the PAW one-centre terms)
E sigma→0 (E₀):  -243429.477465 eV

Our DFT code, HSE06, polymorph S16, a rival (uudddduu in 100/010/002), run in supercell 100/010/002
Crystal: 56 atoms, lattice volume = 1387.123 Å³
Magnetization: 0.0000 μB (276.0000 up, 276.0000 down)
Absolute magnetization: 57.4023 μB (∫|ρ↑−ρ↓|, with the PAW one-centre terms)
E sigma→0 (E₀):  -243429.477455 eV

That rival above the lowest order, polymorph S16. It is the closest among the orders that fit one supercell with the lowest, kept their moments before the hybrid and differ from it in the fitted pairs' alignments. The hybrid's difference is rounded to a hundredth of a meV
functional  meV a primitive cell
r²SCAN+U    0.016
HSE06       0.000

Classical Monte Carlo on the fitted couplings, without anisotropy, polymorph S16. Those that aren't determined keep the damped fit's own values. The order parameter m is the root of the spins' share in their strongest wavevector, and the other columns are the largest cell's. χ is from the net moment's mean square with nothing subtracted, so in a cell with a net moment it grows with the cell
T (K)  m, 320 spins  m, 1536 spins  m, 4224 spins  C (k_B a spin)  χ (μB/T a spin)  net moment / saturation  wavevector
1.84   0.919         0.909          0.892          1.05            0.458            0.004                    0 0 0
2.27   0.886         0.855          0.881          1.12            0.511            0.005                    0 0 0
3.02   0.822         0.803          0.831          1.16            0.574            0.006                    0 0 0
4      0.726         0.734          0.798          1.34            0.687            0.007                    0 0 0
5      0.724         0.654          0.707          1.02            0.633            0.008                    0 0 0
6.57   0.682         0.612          0.584          1.55            0.451            0.007                    0 0 0.167
8.72   0.574         0.481          0.487          1.56            0.56             0.010                    0 0 0.167
10.8   0.459         0.356          0.252          1.70            0.393            0.009                    0 0 0.167
14.3   0.271         0.153          0.102          0.89            0.339            0.009                    0 0 0.167
19     0.230         0.121          0.078          0.32            0.302            0.010                    0 0.125 0.333

Peaks in that Monte Carlo, polymorph S16
spins  peak of m's variance (K)  maximum of smoothed C (K)  its height (k_B a spin)
320    5.4                       10.8                       1.91
1536   6.22                      10                         1.78
4224   5.85                      9.36                       1.74
peak of m's variance for 8 sets of couplings drawn from the fit's errors, each cooled through half as many temperatures, 320 spins (K): 2.67, 3.24, 2.71, 6.19, 5.57, 2.66, 3.35, 0.87
their standard deviation (K): 1.71
m at the lowest temperature (0.416 K), from the smallest cell to the largest: 0.977, 0.977, 0.980
the largest cell's strongest wavevector at the 40 temperatures below the peak: 0 0 0 at 40
its highest m there: 0.980

The lowest order after its own relaxation in r²SCAN+U+D4, polymorph S16
state         atoms  volume (Å³ an atom)  space group  E (eV)        gap (eV)  moments (μB)
lowest order  28     24.77                Pm           -121902.6712  1.254     Gd +7.03,+7.03,-7.03,-7.03



Our DFT code, the lowest of the runs with spin–orbit coupling, polymorph S16. Fully relativistic potentials give this energy a zero of its own
Magnetization: |M| = 0.0001 μB,  M = (+0.0000, +0.0001, +0.0000) μB
E sigma→0 (E₀):  -121645.974088 eV
--- Hubbard shell moments (per corrected site; Tr N in electrons; μ in μ_B) ---
  shell 0 (Gd): Tr N=7.0314  μ_S=(-0.0291, -6.9351, -0.0819)  μ_L=(-0.0001, -0.0148, -0.0002)  μ=(-0.0292, -6.9499, -0.0821)
  shell 1 (Gd): Tr N=7.0315  μ_S=(-0.0291, -6.9351, -0.0818)  μ_L=(-0.0001, -0.0148, -0.0001)  μ=(-0.0292, -6.9499, -0.0820)
  shell 2 (Gd): Tr N=7.0314  μ_S=(+0.0291, +6.9354, +0.0818)  μ_L=(+0.0001, +0.0151, +0.0003)  μ=(+0.0292, +6.9505, +0.0821)
  shell 3 (Gd): Tr N=7.0315  μ_S=(+0.0291, +6.9352, +0.0819)  μ_L=(+0.0001, +0.0151, +0.0001)  μ=(+0.0292, +6.9504, +0.0819)

Our DFT code, high-frequency dielectric tensor by linear response in HSE06, polymorph S16, and the hybrid's share of exact exchange
  6.361    0.000   -0.000
  0.000    6.420   -0.001
 -0.000   -0.001    6.599
3 / trace = 3 / 19.380 = 0.155
Our DFT code warned that the k-mesh looks too coarse for this response.

On the structure relaxed in r2SCAN+EpsX+D4, polymorph S16 (28 atoms, Pm, 24.663 Å³ an atom). The gaps are between the points of a coarse k-mesh, and so are upper limits
method and order                E (eV)         gap (eV)  net moment (μB)  moments (μB)
r2SCAN+EpsX+D4, lowest order    -121889.53117  2.113     0.0              Gd +7.02,+7.02,-7.02,-7.02
r2SCAN+EpsX+D4, parallel spins  -121889.51708  2.104     28.0             Gd +7.01,+7.01,+7.01,+7.01
HSE06+D4, lowest order          -121723.96291  1.758     0.0              Gd +7.00,+7.00,-7.00,-7.00

The lowest order's own cell after that relaxation, and its moments over 0.3 μB, polymorph S16
a =   3.8333  -0.0023  -0.0023  (Å; length 3.833)
b =   0.0066  11.2373  -0.1323  (Å; length 11.238)
c =   0.0095   0.2504  16.0287  (Å; length 16.031)
element  fractional position   moment (μB)
Gd       0.4514 0.5602 0.6004  +7.02
Gd       0.4515 0.0587 0.8993  +7.02
Gd       0.4515 0.7217 0.8343  -7.02
Gd       0.4514 0.2232 0.6661  -7.02

### Limits

An order is the lowest only among the collinear ones that were tried, and on the one state of the open shells that they started from. Any temperature is for classical spins with fitted couplings. For an open f shell that isn't half filled, those leave out the shell's large anisotropy, and the temperature is no prediction.

## Charges and bonding of GdTlSnS4 in polymorph S16

It is one ordered structure, in space group P1.

Bader's analysis divides space at the surfaces across which the electron density has no gradient, so that each nucleus has a basin. The basins were found in the density of all electrons, rebuilt from the projector-augmented waves, with the weights of Yu and Trinkle in critic2. The smooth valence density was then added up in them, since a grid can't resolve the cusps at the nuclei.

The cell has 28 atoms, and these vectors in Å, which fix the axes x, y and z and all fractional coordinates: a₁ = (3.8097, 0.0010, -0.0022); a₂ = (0.0162, 11.3168, -0.0127); a₃ = (0.0097, 0.4197, 15.7310). The density is that of r²SCAN+rVV10 in VASP at 600 eV, on a 5×2×1 mesh of k-points, and is tabulated on a grid of 60×162×240 points. A Hubbard U − J of 4.9 eV on the f shell of Gd is added, as calculated in VASP for this composition, from linear response, and the structure is kept as it was relaxed, without a U and with the relaxation's own spins. The spins are in the lowest collinear order that was found for a cell of 28 atoms, with opposed sublattices.

```
       N       E                     dE             d eps       ncg     rms          rms(c)
DAV:   1     0.456012237080E+04    0.45601E+04   -0.11414E+05  7772   0.711E+03
DAV:   2     0.139773425803E+04   -0.31624E+04   -0.27993E+04  7512   0.191E+03
DAV:   3    -0.166369375642E+02   -0.14144E+04   -0.13056E+04  7740   0.623E+02
DAV:   4    -0.529351839844E+03   -0.51271E+03   -0.48154E+03  8416   0.409E+02
DAV:   5    -0.637727834965E+03   -0.10838E+03   -0.10593E+03  8336   0.260E+02
DAV:   6    -0.661833991312E+03   -0.24106E+02   -0.23779E+02  8640   0.118E+02    0.446E+02
DAV:   7    -0.617025299407E+03    0.44809E+02   -0.10015E+02  7464   0.136E+02    0.163E+02
DAV:   8    -0.623450197094E+03   -0.64249E+01   -0.37523E+01  8624   0.428E+01    0.136E+02
DAV:   9    -0.623115000136E+03    0.33520E+00   -0.19635E+01  8624   0.375E+01    0.110E+02
DAV:  10    -0.625152116794E+03   -0.20371E+01   -0.64256E+00  8400   0.227E+01    0.579E+01
DAV:  11    -0.625334635991E+03   -0.18252E+00   -0.16632E+00  8640   0.982E+00    0.382E+01
DAV:  12    -0.625377319042E+03   -0.42683E-01   -0.65816E-01  8488   0.752E+00    0.240E+01
DAV:  13    -0.625391617543E+03   -0.14299E-01   -0.44912E-01  8640   0.437E+00    0.124E+01
DAV:  14    -0.625415447052E+03   -0.23830E-01   -0.25036E-01  8640   0.318E+00    0.385E+00
DAV:  15    -0.625427660787E+03   -0.12214E-01   -0.15098E-01  8640   0.258E+00    0.235E+00
DAV:  16    -0.625437655291E+03   -0.99945E-02   -0.10523E-01  8640   0.202E+00    0.607E-01
DAV:  17    -0.625444775954E+03   -0.71207E-02   -0.74331E-02  8640   0.179E+00    0.863E-01
DAV:  18    -0.625449949988E+03   -0.51740E-02   -0.53411E-02  8640   0.143E+00    0.704E-01
DAV:  19    -0.625453751683E+03   -0.38017E-02   -0.38269E-02  8640   0.124E+00    0.404E-01
DAV:  20    -0.625456564524E+03   -0.28128E-02   -0.28233E-02  8640   0.103E+00    0.322E-01
DAV:  21    -0.625458618202E+03   -0.20537E-02   -0.20566E-02  8640   0.907E-01    0.106E-01
DAV:  22    -0.625460132743E+03   -0.15145E-02   -0.15173E-02  8640   0.765E-01    0.758E-02
DAV:  23    -0.625461245010E+03   -0.11123E-02   -0.11159E-02  8640   0.662E-01    0.974E-02
DAV:  24    -0.625462077087E+03   -0.83208E-03   -0.83298E-03  8640   0.555E-01    0.123E-01
DAV:  25    -0.625462690718E+03   -0.61363E-03   -0.61843E-03  8640   0.484E-01    0.120E-01
DAV:  26    -0.625463146174E+03   -0.45546E-03   -0.46347E-03  8640   0.413E-01    0.104E-01
DAV:  27    -0.625463491470E+03   -0.34530E-03   -0.34424E-03  8640   0.356E-01    0.700E-02
DAV:  28    -0.625463747932E+03   -0.25646E-03   -0.25854E-03  8568   0.302E-01    0.635E-02
DAV:  29    -0.625463938373E+03   -0.19044E-03   -0.19269E-03  8400   0.259E-01    0.526E-02
DAV:  30    -0.625464081266E+03   -0.14289E-03   -0.14448E-03  8256   0.225E-01    0.378E-02
DAV:  31    -0.625464187927E+03   -0.10666E-03   -0.10800E-03  7920   0.195E-01    0.286E-02
DAV:  32    -0.625464267080E+03   -0.79153E-04   -0.80388E-04  7104   0.167E-01    0.229E-02
DAV:  33    -0.625464326438E+03   -0.59358E-04   -0.59958E-04  6528   0.139E-01    0.202E-02
DAV:  34    -0.625464370592E+03   -0.44154E-04   -0.44240E-04  5832   0.122E-01    0.219E-02
DAV:  35    -0.625464404400E+03   -0.33808E-04   -0.33371E-04  5496   0.999E-02    0.251E-02
DAV:  36    -0.625464430192E+03   -0.25792E-04   -0.25113E-04  5208   0.911E-02    0.312E-02
DAV:  37    -0.625464449244E+03   -0.19052E-04   -0.18875E-04  4920   0.752E-02    0.337E-02
DAV:  38    -0.625464462785E+03   -0.13541E-04   -0.13716E-04  4224   0.701E-02    0.331E-02
DAV:  39    -0.625464473094E+03   -0.10309E-04   -0.10376E-04  4080   0.572E-02    0.340E-02
DAV:  40    -0.625464480772E+03   -0.76779E-05   -0.77571E-05  3816   0.556E-02
   1 F= -.62546448E+03 E0= -.62546448E+03  d E =-.224106E-73  mag=     0.0000
```

This is critic2's table, with the atoms in order of atomic number. Volumes are in bohr³, each of 0.14818 Å³. The last column has the valence electrons in each basin, and the columns cp, ncp and mult, which label the sites, aren't used. Nor are Pop and Lap, the sums of the whole density and its Laplacian, which the cusps spoil.

```
* Integrated atomic properties
# Integrable properties 1 to 4
# Id   cp   ncp   Name  Z   mult     Volume            Pop             Lap          electrons
  1    1    1      S    16  --   1.82474109E+02  1.75508834E+01 -1.19018088E-01  7.08065539E+00
  2    2    2      S    16  --   1.92696123E+02  1.88360893E+01  1.78060949E-01  6.85340013E+00
  3    3    3      S    16  --   1.76588141E+02  1.69984427E+01  2.39478206E-02  6.99501230E+00
  4    4    4      S    16  --   1.81936420E+02  1.77339958E+01 -1.39903879E-01  7.07825525E+00
  5    5    5      S    16  --   1.88021238E+02  1.73469528E+01 -1.44984687E-01  7.23936394E+00
  6    6    6      S    16  --   1.64615342E+02  1.73179445E+01  2.66937993E-01  7.20432007E+00
  7    7    7      S    16  --   1.75613789E+02  1.68359441E+01  5.14100508E-02  6.99107665E+00
  8    8    8      S    16  --   1.74651310E+02  1.68734919E+01 -1.74293897E+00  6.94946234E+00
  9    9    9      S    16  --   1.60340200E+02  1.68551701E+01 -3.48054502E-01  7.04929540E+00
  10   10   10     S    16  --   1.61453639E+02  1.74074111E+01 -6.02079035E-02  7.05668776E+00
  11   11   11     S    16  --   2.03186022E+02  1.68827580E+01  1.76878474E-01  6.93724994E+00
  12   12   12     S    16  --   1.75369211E+02  1.67409072E+01 -7.84083336E-01  6.95327359E+00
  13   13   13     S    16  --   1.90204829E+02  1.66577919E+01  6.50974374E-01  6.92082595E+00
  14   14   14     S    16  --   1.65153332E+02  1.69401149E+01 -7.28671337E-02  7.20431523E+00
  15   15   15     S    16  --   2.15770126E+02  1.69391467E+01 -4.40352592E-01  6.88130259E+00
  16   16   16     S    16  --   1.79017594E+02  1.72493794E+01 -1.49314213E-01  7.23243807E+00
  17   17   17     Sn   50  --   1.20530036E+02  4.66391250E+01 -9.08860633E-02  1.24659180E+01
  18   18   18     Sn   50  --   9.82998957E+01  4.70835108E+01  9.39585394E-03  1.23162235E+01
  19   19   19     Sn   50  --   1.19226985E+02  5.34198712E+01  4.24249576E-01  1.24454865E+01
  20   20   20     Sn   50  --   9.89092262E+01  5.64041013E+01  7.53018547E-02  1.23218907E+01
  21   21   21     Gd   64  --   1.09868369E+02  6.79119100E+01  1.07198343E+00  1.60669068E+01
  22   22   22     Gd   64  --   1.08874528E+02  8.45132137E+01  1.07929593E+00  1.60713025E+01
  23   23   23     Gd   64  --   1.11859037E+02  6.06124095E+01  1.36404766E-01  1.60597365E+01
  24   24   24     Gd   64  --   1.12014756E+02  5.95376024E+01 -7.12897182E-02  1.60630699E+01
  25   25   25     Tl   81  --   2.22167706E+02  9.12569750E+01 -9.00414933E-01  1.44220005E+01
  26   26   26     Tl   81  --   1.98157595E+02  8.12217075E+01  1.49950259E-01  1.43646867E+01
  27   27   27     Tl   81  --   1.94990580E+02  8.70570323E+01  1.90903278E+00  1.43927440E+01
  28   28   28     Tl   81  --   1.95024035E+02  8.75582230E+01 -1.13950809E+00  1.43831015E+01
------------------------------------------------------------------------------------------------
  Sum                            4.57701417E+03  1.09838211E+03 -9.25792776E-12  2.84000002E+02
```

critic2 took 8.0 s, reading the grids included, with 16 threads (AMD EPYC).

The basins hold 284.000 of the cell's 284 valence electrons, and fill 678.24 of its 678.24 Å³. An atom's charge is the valence count that the calculation gives it, less the electrons N in its basin. Its radius is that of a sphere of the basin's volume.

The moments are sums of VASP's spin density in soft-edged spheres round the atoms, as large as can be without overlapping (radii Gd 1.27 Å). They miss the spin between the spheres, so they can lie below VASP's projected moments.

| Site | Atoms | Fractional position | Valence | N | Charge (e) | Volume (Å³) | Radius (Å) | Moment in a sphere (μB) |
| --- | --- | --- | --- | --- | --- | --- | --- | --- |
| Gd1 | 1 | 0.466 0.563 0.600 | 18 | 16.067 | +1.933 | 16.28 | 1.57 | +7.04 |
| Gd2 | 1 | 0.468 0.050 0.900 | 18 | 16.071 | +1.929 | 16.13 | 1.57 | +7.04 |
| Gd3 | 1 | 0.467 0.713 0.838 | 18 | 16.060 | +1.940 | 16.58 | 1.58 | -7.04 |
| Gd4 | 1 | 0.467 0.225 0.666 | 18 | 16.063 | +1.937 | 16.60 | 1.58 | -7.04 |
| Tl1 | 1 | 0.998 0.240 0.183 | 15 | 14.422 | +0.578 | 32.92 | 1.99 | 0.00 |
| Tl2 | 1 | 0.467 0.043 0.423 | 15 | 14.365 | +0.635 | 29.36 | 1.91 | 0.00 |
| Tl3 | 1 | 0.468 0.758 0.321 | 15 | 14.393 | +0.607 | 28.89 | 1.90 | 0.00 |
| Tl4 | 1 | 0.471 0.512 0.087 | 15 | 14.383 | +0.617 | 28.90 | 1.90 | 0.00 |
| Sn1 | 1 | 0.976 0.459 0.366 | 14 | 12.466 | +1.534 | 17.86 | 1.62 | 0.00 |
| Sn2 | 1 | 0.968 0.893 0.633 | 14 | 12.316 | +1.684 | 14.57 | 1.52 | 0.00 |
| Sn3 | 1 | 0.965 0.921 0.125 | 14 | 12.445 | +1.555 | 17.67 | 1.62 | 0.00 |
| Sn4 | 1 | 0.967 0.384 0.871 | 14 | 12.322 | +1.678 | 14.66 | 1.52 | 0.00 |
| S1 | 1 | 0.967 0.099 0.572 | 6 | 7.081 | -1.081 | 27.04 | 1.86 | +0.03 |
| S2 | 1 | 0.466 0.789 0.108 | 6 | 6.853 | -0.853 | 28.55 | 1.90 | 0.00 |
| S3 | 1 | 0.965 0.613 0.467 | 6 | 6.995 | -0.995 | 26.17 | 1.84 | -0.02 |
| S4 | 1 | 0.968 0.585 0.934 | 6 | 7.078 | -1.078 | 26.96 | 1.86 | +0.03 |
| S5 | 1 | 0.967 0.382 0.598 | 6 | 7.239 | -1.239 | 27.86 | 1.88 | 0.00 |
| S6 | 1 | 0.968 0.181 0.799 | 6 | 7.204 | -1.204 | 24.39 | 1.80 | 0.00 |
| S7 | 1 | 0.967 0.091 0.032 | 6 | 6.991 | -0.991 | 26.02 | 1.84 | -0.02 |
| S8 | 1 | 0.468 0.820 0.539 | 6 | 6.949 | -0.949 | 25.88 | 1.83 | -0.01 |
| S9 | 1 | 0.468 0.942 0.736 | 6 | 7.049 | -1.049 | 23.76 | 1.78 | 0.00 |
| S10 | 1 | 0.467 0.443 0.768 | 6 | 7.057 | -1.057 | 23.93 | 1.79 | +0.01 |
| S11 | 1 | 0.965 0.007 0.261 | 6 | 6.937 | -0.937 | 30.11 | 1.93 | 0.00 |
| S12 | 1 | 0.467 0.300 0.964 | 6 | 6.953 | -0.953 | 25.99 | 1.84 | -0.01 |
| S13 | 1 | 0.972 0.575 0.240 | 6 | 6.921 | -0.921 | 28.19 | 1.89 | 0.00 |
| S14 | 1 | 0.967 0.683 0.703 | 6 | 7.204 | -1.204 | 24.47 | 1.80 | 0.00 |
| S15 | 1 | 0.477 0.321 0.370 | 6 | 6.881 | -0.881 | 31.97 | 1.97 | 0.00 |
| S16 | 1 | 0.968 0.870 0.902 | 6 | 7.232 | -1.232 | 26.53 | 1.85 | 0.00 |

For an error bar the charges were found again in r²SCAN+U with lighter settings: 500 eV, a 3×1×1 mesh, a grid of 48×144×192 points and no rVV10.

```
* Integrated atomic properties
# Integrable properties 1 to 4
# Id   cp   ncp   Name  Z   mult     Volume            Pop             Lap          electrons
  1    1    1      S    16  --   1.82528644E+02  1.66458185E+01 -4.67591279E-02  7.08439945E+00
  2    2    2      S    16  --   1.92985750E+02  1.63908961E+01  3.07825420E-01  6.86024609E+00
  3    3    3      S    16  --   1.75865448E+02  1.65237353E+01  5.37901286E-02  6.99139903E+00
  4    4    4      S    16  --   1.81982077E+02  1.65768976E+01 -2.02553397E-01  7.08104225E+00
  5    5    5      S    16  --   1.88201638E+02  1.72296383E+01  4.58975819E-02  7.24713052E+00
  6    6    6      S    16  --   1.64596939E+02  1.66878612E+01 -2.03249935E-01  7.20694552E+00
  7    7    7      S    16  --   1.75395755E+02  1.70028550E+01 -9.04664843E-02  6.99164632E+00
  8    8    8      S    16  --   1.74750400E+02  1.63405197E+01 -3.83789800E-01  6.94716747E+00
  9    9    9      S    16  --   1.60201261E+02  1.63485365E+01  2.93705008E-01  7.04729949E+00
  10   10   10     S    16  --   1.61363132E+02  1.64503485E+01 -1.11815432E-01  7.05553290E+00
  11   11   11     S    16  --   2.02909885E+02  1.75738870E+01 -3.45786464E-02  6.93979476E+00
  12   12   12     S    16  --   1.75521287E+02  1.69225392E+01 -2.30012618E-01  6.95345512E+00
  13   13   13     S    16  --   1.89938768E+02  1.70396307E+01 -2.16917560E-01  6.92081235E+00
  14   14   14     S    16  --   1.65156147E+02  1.68025012E+01 -8.72101418E-02  7.20754701E+00
  15   15   15     S    16  --   2.16088731E+02  1.85337061E+01 -3.31108584E-01  6.88833671E+00
  16   16   16     S    16  --   1.79147157E+02  1.67740282E+01  3.57215855E-01  7.23877117E+00
  17   17   17     Sn   50  --   1.21007871E+02  4.70906188E+01 -5.81855054E-02  1.24693090E+01
  18   18   18     Sn   50  --   9.83412422E+01  4.48622523E+01  4.84823715E-02  1.23170159E+01
  19   19   19     Sn   50  --   1.19231485E+02  4.68209187E+01 -2.38462232E-02  1.24447511E+01
  20   20   20     Sn   50  --   9.89604950E+01  4.58206007E+01 -5.79985052E-02  1.23221995E+01
  21   21   21     Gd   64  --   1.09821031E+02  6.17378552E+01  7.91190037E-02  1.60625383E+01
  22   22   22     Gd   64  --   1.08840211E+02  5.82587395E+01  7.89260559E-02  1.60670589E+01
  23   23   23     Gd   64  --   1.11996746E+02  5.89184821E+01 -3.36993820E-02  1.60568440E+01
  24   24   24     Gd   64  --   1.12187752E+02  5.69812916E+01 -5.71235402E-02  1.60606792E+01
  25   25   25     Tl   81  --   2.22201062E+02  7.71060476E+01  3.82133870E-01  1.44122760E+01
  26   26   26     Tl   81  --   1.97843656E+02  7.59511765E+01  4.58552674E-01  1.43576390E+01
  27   27   27     Tl   81  --   1.95324063E+02  7.38026113E+01 -6.59237054E-02  1.43934249E+01
  28   28   28     Tl   81  --   1.94625539E+02  7.45830094E+01  1.29590620E-01  1.43747510E+01
------------------------------------------------------------------------------------------------
  Sum                            4.57701417E+03  9.91777003E+02 -1.36934075E-11  2.84000013E+02
```

critic2 took 3.1 s, reading the grids included, with 16 threads (Intel(R) Xeon(R) Processor).

Then they were found with those settings in the hybrid HSE06, with no U.

```
       N       E                     dE             d eps       ncg     rms          rms(c)
DAV:   1    -0.235949669899E+03   -0.23595E+03   -0.86004E+00  1968   0.162E+01    0.837E+01
DAV:   2    -0.236081275180E+03   -0.13161E+00   -0.10712E+00  2520   0.800E+00    0.629E+01
DAV:   3    -0.236093138537E+03   -0.11863E-01   -0.14067E-01  2448   0.339E+00    0.444E+01
DAV:   4    -0.236095831216E+03   -0.26927E-02   -0.45725E-02  2032   0.174E+00    0.329E+01
DAV:   5    -0.236096746119E+03   -0.91490E-03   -0.20409E-02  1536   0.109E+00    0.246E+01
DAV:   6    -0.236097309249E+03   -0.56313E-03   -0.13067E-02  1272   0.793E-01    0.184E+01
DAV:   7    -0.236097784225E+03   -0.47498E-03   -0.88498E-03  1024   0.658E-01    0.137E+01
DAV:   8    -0.236098195183E+03   -0.41096E-03   -0.67069E-03   928   0.592E-01    0.103E+01
DAV:   9    -0.236098566694E+03   -0.37151E-03   -0.53523E-03   952   0.583E-01    0.772E+00
DAV:  10    -0.236098902943E+03   -0.33625E-03   -0.43094E-03   928   0.557E-01    0.578E+00
DAV:  11    -0.236099198975E+03   -0.29603E-03   -0.35246E-03   928   0.534E-01    0.432E+00
DAV:  12    -0.236099459582E+03   -0.26061E-03   -0.29058E-03   928   0.520E-01    0.323E+00
DAV:  13    -0.236099688863E+03   -0.22928E-03   -0.24596E-03   952   0.481E-01    0.240E+00
DAV:  14    -0.236099881539E+03   -0.19268E-03   -0.19828E-03   928   0.470E-01
   1 F= -.23609988E+03 E0= -.23609988E+03  d E =-.892363E-42  mag=    -0.0000
```

```
* Integrated atomic properties
# Integrable properties 1 to 4
# Id   cp   ncp   Name  Z   mult     Volume            Pop             Lap          electrons
  1    1    1      S    16  --   1.82727515E+02  1.66567604E+01 -5.10988709E-02  7.09483982E+00
  2    2    2      S    16  --   1.93286386E+02  1.63989876E+01  3.01096655E-01  6.86864240E+00
  3    3    3      S    16  --   1.76121580E+02  1.65330290E+01  6.29268097E-02  7.00060392E+00
  4    4    4      S    16  --   1.82165944E+02  1.65872167E+01 -2.06548014E-01  7.09089926E+00
  5    5    5      S    16  --   1.88307246E+02  1.72412786E+01  4.30525280E-02  7.25794456E+00
  6    6    6      S    16  --   1.64474989E+02  1.66935479E+01 -1.96114081E-01  7.21163932E+00
  7    7    7      S    16  --   1.75610790E+02  1.70116984E+01 -8.45825424E-02  7.00052797E+00
  8    8    8      S    16  --   1.75020090E+02  1.63543228E+01 -4.33505412E-01  6.96036341E+00
  9    9    9      S    16  --   1.60180379E+02  1.63569345E+01  2.84536872E-01  7.05473218E+00
  10   10   10     S    16  --   1.61338860E+02  1.64588597E+01 -1.25581792E-01  7.06310409E+00
  11   11   11     S    16  --   2.03613862E+02  1.75908147E+01 -2.97746399E-02  6.95722436E+00
  12   12   12     S    16  --   1.75741466E+02  1.69361499E+01 -2.32583327E-01  6.96651453E+00
  13   13   13     S    16  --   1.90503437E+02  1.70551810E+01 -1.86395329E-01  6.93664687E+00
  14   14   14     S    16  --   1.65032648E+02  1.68082381E+01 -7.62386998E-02  7.21225221E+00
  15   15   15     S    16  --   2.16499928E+02  1.85455578E+01 -3.11951800E-01  6.90079315E+00
  16   16   16     S    16  --   1.79271640E+02  1.67863314E+01  3.43187638E-01  7.25022139E+00
  17   17   17     Sn   50  --   1.20480170E+02  4.70786285E+01 -4.35361362E-02  1.24576506E+01
  18   18   18     Sn   50  --   9.81320673E+01  4.48466696E+01  4.78878591E-02  1.23011494E+01
  19   19   19     Sn   50  --   1.18684605E+02  4.68086240E+01 -1.98386578E-02  1.24328994E+01
  20   20   20     Sn   50  --   9.87404684E+01  4.58047008E+01 -6.71887046E-02  1.23061857E+01
  21   21   21     Gd   64  --   1.09942016E+02  6.17283420E+01  1.32831156E-01  1.60531681E+01
  22   22   22     Gd   64  --   1.08976159E+02  5.82498445E+01  8.93267354E-02  1.60581994E+01
  23   23   23     Gd   64  --   1.12057055E+02  5.89069136E+01 -2.13064355E-02  1.60453236E+01
  24   24   24     Gd   64  --   1.12244831E+02  5.69700695E+01 -6.90309842E-02  1.60494799E+01
  25   25   25     Tl   81  --   2.21688703E+02  7.70854323E+01  3.47327030E-01  1.43933189E+01
  26   26   26     Tl   81  --   1.97341033E+02  7.59344140E+01  4.47825120E-01  1.43417016E+01
  27   27   27     Tl   81  --   1.94661066E+02  7.37827555E+01 -7.74364498E-02  1.43746014E+01
  28   28   28     Tl   81  --   1.94169241E+02  7.45667813E+01  1.32713472E-01  1.43593855E+01
------------------------------------------------------------------------------------------------
  Sum                            4.57701417E+03  9.91778084E+02 -1.01452458E-11  2.84000013E+02
```

The error bar is the root of the sum of the squares of the two changes in each element's mean. It covers the settings and the choice between these two functionals, and not the choice of how to divide space.

| Element | First run (e) | Lighter settings (e) | HSE06 (e) | ± |
| --- | --- | --- | --- | --- |
| Gd | +1.935 | +1.938 | +1.948 | 0.011 |
| Tl | +0.609 | +0.615 | +0.633 | 0.018 |
| Sn | +1.613 | +1.612 | +1.626 | 0.014 |
| S | -1.039 | -1.041 | -1.052 | 0.011 |

Hirshfeld's rule divides space otherwise. It shares the density at each point among the atoms in proportion to their free, neutral densities, and usually gives smaller charges. Here it was applied to the smooth valence density of the first run.

```
* Integrated atomic properties
# Integrable properties 1 to 4
# Id   cp   ncp   Name  Z   mult     Volume            Pop             Lap          electrons
  1    1    1      S    16  --   1.35805916E+02  1.67148306E+01 -1.08304754E+00  6.25105178E+00
  2    2    2      S    16  --   1.49616459E+02  1.81414994E+01 -7.87387746E-01  6.15983309E+00
  3    3    3      S    16  --   1.34046351E+02  1.62112840E+01 -9.78150304E-01  6.21402216E+00
  4    4    4      S    16  --   1.36172086E+02  1.69008812E+01 -1.08384298E+00  6.25179871E+00
  5    5    5      S    16  --   1.33411948E+02  1.63800238E+01 -1.33629809E+00  6.28552972E+00
  6    6    6      S    16  --   1.19485791E+02  1.63114288E+01 -1.35079462E+00  6.20975328E+00
  7    7    7      S    16  --   1.33317520E+02  1.60504473E+01 -9.39371579E-01  6.21130217E+00
  8    8    8      S    16  --   1.35771078E+02  1.61278249E+01 -9.32966487E-01  6.20701766E+00
  9    9    9      S    16  --   1.20925934E+02  1.59681168E+01 -1.16539115E+00  6.16955123E+00
  10   10   10     S    16  --   1.21547834E+02  1.65135827E+01 -1.19746772E+00  6.17022004E+00
  11   11   11     S    16  --   1.56098496E+02  1.62419001E+01 -7.33257600E-01  6.29618163E+00
  12   12   12     S    16  --   1.36664572E+02  1.60002559E+01 -9.25385616E-01  6.21601494E+00
  13   13   13     S    16  --   1.49655380E+02  1.60237609E+01 -7.20483822E-01  6.28674880E+00
  14   14   14     S    16  --   1.19787900E+02  1.59338444E+01 -1.34891733E+00  6.20986530E+00
  15   15   15     S    16  --   1.62655236E+02  1.62420411E+01 -8.08964042E-01  6.18539547E+00
  16   16   16     S    16  --   1.29113751E+02  1.62865774E+01 -1.32288630E+00  6.28271415E+00
  17   17   17     Sn   50  --   1.87730959E+02  4.78162682E+01  1.04102565E+00  1.36415649E+01
  18   18   18     Sn   50  --   1.53901247E+02  4.84071949E+01  1.27506986E+00  1.36384751E+01
  19   19   19     Sn   50  --   1.84262193E+02  5.46096320E+01  1.06109427E+00  1.36338422E+01
  20   20   20     Sn   50  --   1.54196197E+02  5.77216718E+01  1.26899379E+00  1.36381084E+01
  21   21   21     Gd   64  --   1.94097536E+02  6.95624695E+01  2.42964935E+00  1.76934201E+01
  22   22   22     Gd   64  --   1.90724319E+02  8.61668438E+01  2.40620011E+00  1.77003268E+01
  23   23   23     Gd   64  --   1.97542515E+02  6.22504569E+01  2.45494984E+00  1.76742365E+01
  24   24   24     Gd   64  --   2.00158765E+02  6.11720468E+01  2.43897775E+00  1.76738643E+01
  25   25   25     Tl   81  --   2.51812150E+02  9.15891998E+01  4.81437215E-01  1.47553006E+01
  26   26   26     Tl   81  --   2.35010266E+02  8.16240931E+01  6.17239276E-01  1.47680796E+01
  27   27   27     Tl   81  --   2.24916214E+02  8.74528390E+01  6.17328569E-01  1.47889593E+01
  28   28   28     Tl   81  --   2.28585560E+02  8.79610900E+01  6.22647239E-01  1.47868239E+01
------------------------------------------------------------------------------------------------
  Sum                            4.57701417E+03  1.09838211E+03 -4.34318137E-10  2.84000002E+02
```

critic2 took 19.5 s, reading the grids included, with 16 threads (AMD EPYC).

| Element | Valence | Mean N | Hirshfeld charge (e) | Bader charge (e) |
| --- | --- | --- | --- | --- |
| Gd | 18 | 17.685 | +0.315 | +1.935 |
| Tl | 15 | 14.775 | +0.225 | +0.609 |
| Sn | 14 | 13.638 | +0.362 | +1.613 |
| S | 6 | 6.225 | -0.225 | -1.039 |

The nominal charges are oxidation states that were assumed with the composition, and not calculated, so they need not be this structure's. Against them the mean Bader charges are Gd +1.93 for +3 (64%), Tl +0.61 for +1 (61%), Sn +1.61 for +4 (40%) and S -1.04 for -2 (52%).

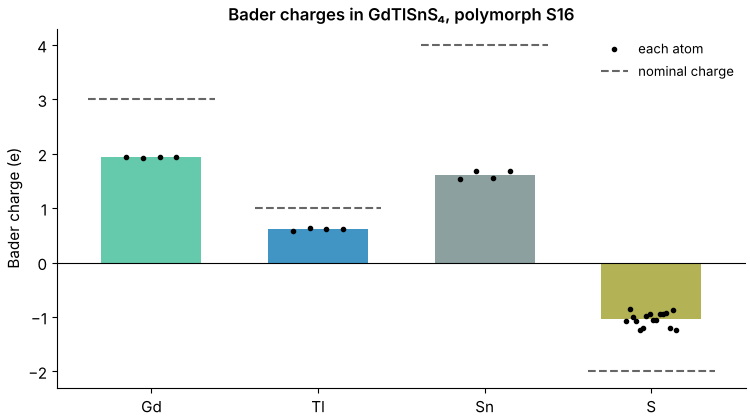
The Bader charge of each atom (dots) and each element's mean (bars), with the assumed nominal charges (dashed).

Neighbours are pairs with no third atom in the sphere that they span, and within 1.2 times either atom's nearest distance, with each distance scaled by the two covalent radii. A contact with under a fifth of the density of the densest one between the same elements is left out, as is one whose line dips twice. Along each pair's straight line the density of all electrons was interpolated, and its least value found. That lies close to the bond critical point of an unbent bond. It is low where closed shells touch, and higher where electrons are shared. Its place divides the distance into two radii.

| Pair | Distance (Å) | In the cell | Least density (e/Å³) | First radius (Å) | Second radius (Å) |
| --- | --- | --- | --- | --- | --- |
| Sn1–S13 | 2.360 | 1 | 0.625 | 1.13 | 1.23 |
| Sn3–S11 | 2.373 | 1 | 0.610 | 1.14 | 1.23 |
| Sn1–S3 | 2.387 | 1 | 0.598 | 1.15 | 1.24 |
| Sn3–S7 | 2.387 | 1 | 0.601 | 1.15 | 1.24 |
| Sn3–S2 | 2.436 | 1 | 0.550 | 1.17 | 1.27 |
| Sn3–S2 | 2.438 | 1 | 0.547 | 1.17 | 1.27 |
| Sn1–S15 | 2.467 | 2 | 0.520 | 1.18 | 1.28 |
| Sn4–S4 | 2.502 | 1 | 0.495 | 1.18 | 1.33 |
| Sn2–S1 | 2.507 | 1 | 0.489 | 1.18 | 1.33 |
| Sn2–S8 | 2.561 | 2 | 0.447 | 1.20 | 1.36 |
| Sn4–S12 | 2.561 | 1 | 0.448 | 1.20 | 1.36 |
| Sn4–S12 | 2.563 | 1 | 0.445 | 1.20 | 1.36 |
| Sn2–S9 | 2.571 | 1 | 0.433 | 1.21 | 1.36 |
| Sn2–S9 | 2.572 | 1 | 0.433 | 1.21 | 1.36 |
| Sn4–S10 | 2.585 | 1 | 0.423 | 1.21 | 1.37 |
| Sn4–S10 | 2.586 | 1 | 0.421 | 1.22 | 1.37 |
| Sn2–S14 | 2.587 | 1 | 0.419 | 1.22 | 1.37 |
| Sn4–S6 | 2.592 | 1 | 0.415 | 1.22 | 1.37 |
| Gd2–S16 | 2.788 | 1 | 0.287 | 1.37 | 1.42 |
| Gd1–S5 | 2.794 | 1 | 0.284 | 1.37 | 1.42 |
| Gd2–S16 | 2.794 | 1 | 0.283 | 1.37 | 1.42 |
| Gd4–S5 | 2.795 | 1 | 0.283 | 1.37 | 1.43 |
| Gd1–S5 | 2.797 | 1 | 0.283 | 1.37 | 1.43 |
| Gd4–S5 | 2.799 | 1 | 0.281 | 1.37 | 1.43 |
| Gd3–S16 | 2.804 | 1 | 0.278 | 1.37 | 1.43 |
| Gd3–S16 | 2.810 | 1 | 0.275 | 1.38 | 1.43 |
| Gd3–S4 | 2.810 | 1 | 0.285 | 1.35 | 1.46 |
| Gd3–S4 | 2.812 | 1 | 0.283 | 1.35 | 1.46 |
| Gd4–S1 | 2.814 | 1 | 0.281 | 1.35 | 1.46 |
| Gd4–S1 | 2.816 | 1 | 0.279 | 1.35 | 1.46 |
| Gd1–S14 | 2.858 | 1 | 0.247 | 1.37 | 1.49 |
| Gd2–S7 | 2.862 | 1 | 0.249 | 1.37 | 1.49 |
| Gd2–S7 | 2.865 | 1 | 0.248 | 1.38 | 1.49 |
| Gd2–S6 | 2.865 | 1 | 0.243 | 1.38 | 1.49 |
| Gd2–S6 | 2.866 | 1 | 0.242 | 1.38 | 1.49 |
| Gd1–S14 | 2.868 | 1 | 0.242 | 1.38 | 1.49 |
| Gd4–S6 | 2.868 | 1 | 0.242 | 1.38 | 1.49 |
| Gd4–S6 | 2.869 | 1 | 0.241 | 1.38 | 1.49 |
| Gd1–S3 | 2.870 | 1 | 0.247 | 1.38 | 1.49 |
| Gd1–S3 | 2.872 | 1 | 0.247 | 1.38 | 1.49 |
| Gd2–S9 | 2.877 | 1 | 0.233 | 1.38 | 1.50 |
| Gd3–S14 | 2.882 | 1 | 0.235 | 1.38 | 1.50 |
| Gd3–S14 | 2.884 | 1 | 0.234 | 1.38 | 1.50 |
| Gd1–S10 | 2.938 | 1 | 0.205 | 1.41 | 1.53 |
| Gd4–S10 | 2.978 | 1 | 0.197 | 1.43 | 1.55 |
| Gd3–S9 | 3.010 | 1 | 0.185 | 1.44 | 1.57 |
| Gd2–S12 | 3.022 | 1 | 0.188 | 1.45 | 1.57 |
| Gd1–S8 | 3.035 | 1 | 0.181 | 1.43 | 1.61 |
| Gd3–S10 | 3.279 | 1 | 0.103 | 1.54 | 1.74 |
| Gd4–S9 | 3.362 | 1 | 0.087 | 1.58 | 1.78 |
| Tl1–S11 | 2.879 | 1 | 0.252 | 1.41 | 1.47 |
| Tl1–S7 | 2.952 | 1 | 0.217 | 1.45 | 1.51 |
| Tl2–S8 | 3.088 | 1 | 0.166 | 1.51 | 1.57 |
| Tl2–S1 | 3.104 | 1 | 0.160 | 1.52 | 1.58 |
| Tl3–S13 | 3.104 | 1 | 0.166 | 1.52 | 1.58 |
| Tl2–S1 | 3.108 | 1 | 0.159 | 1.52 | 1.59 |
| Tl3–S13 | 3.118 | 1 | 0.162 | 1.53 | 1.59 |
| Tl4–S12 | 3.131 | 1 | 0.154 | 1.57 | 1.57 |
| Tl4–S13 | 3.156 | 1 | 0.145 | 1.58 | 1.58 |
| Tl4–S13 | 3.159 | 1 | 0.144 | 1.58 | 1.58 |
| Tl4–S4 | 3.162 | 1 | 0.143 | 1.58 | 1.58 |
| Tl4–S2 | 3.164 | 1 | 0.132 | 1.58 | 1.58 |
| Tl4–S4 | 3.177 | 1 | 0.140 | 1.59 | 1.59 |
| Tl2–S11 | 3.209 | 1 | 0.128 | 1.60 | 1.60 |
| Tl2–S11 | 3.218 | 1 | 0.126 | 1.61 | 1.61 |
| Tl2–S15 | 3.227 | 1 | 0.121 | 1.61 | 1.61 |
| Tl3–S2 | 3.359 | 1 | 0.104 | 1.65 | 1.71 |
| Tl3–S3 | 3.370 | 1 | 0.099 | 1.65 | 1.72 |
| Tl3–S3 | 3.384 | 1 | 0.096 | 1.66 | 1.73 |
| Tl3–S11 | 3.514 | 1 | 0.082 | 1.76 | 1.76 |
| Tl3–S11 | 3.520 | 1 | 0.081 | 1.76 | 1.76 |
| Tl3–S8 | 3.522 | 1 | 0.074 | 1.76 | 1.76 |
| Gd1–Gd1 | 3.810 | 1 | 0.073 | 1.91 | 1.91 |
| Gd2–Gd2 | 3.810 | 1 | 0.073 | 1.91 | 1.91 |
| Gd3–Gd3 | 3.810 | 1 | 0.075 | 1.91 | 1.91 |
| Gd4–Gd4 | 3.810 | 1 | 0.076 | 1.91 | 1.91 |
| Gd1–Gd4 | 3.937 | 1 | 0.074 | 2.01 | 1.93 |
| Tl2–Tl3 | 3.640 | 1 | 0.067 | 1.82 | 1.82 |
| Tl1–Tl1 | 3.810 | 1 | 0.046 | 1.91 | 1.91 |
| Tl2–Tl2 | 3.810 | 1 | 0.050 | 1.91 | 1.91 |
| Tl3–Tl3 | 3.810 | 1 | 0.049 | 1.91 | 1.91 |
| Tl4–Tl4 | 3.810 | 1 | 0.050 | 1.91 | 1.91 |
| Tl1–Tl4 | 3.845 | 1 | 0.051 | 1.92 | 1.92 |
| Tl1–Tl4 | 3.939 | 1 | 0.043 | 1.97 | 1.97 |
| Tl1–Sn1 | 3.860 | 1 | 0.048 | 1.97 | 1.89 |
| Tl3–Sn3 | 4.033 | 1 | 0.047 | 1.98 | 2.06 |
| Tl3–Sn3 | 4.039 | 1 | 0.047 | 1.98 | 2.06 |

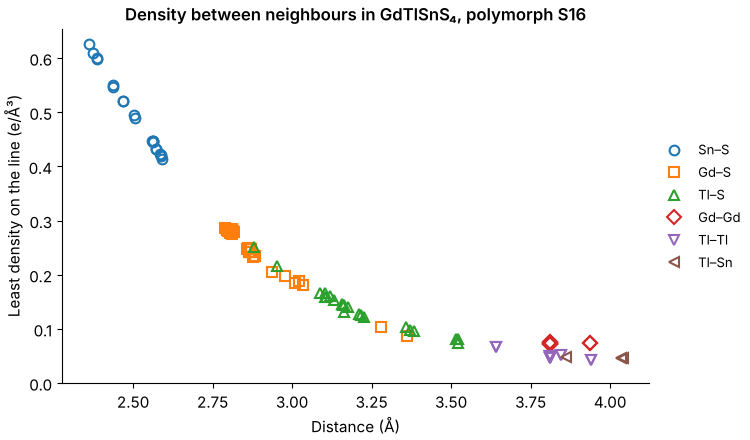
The least electron density on the straight line between each pair of neighbours, against their distance.

This is the density in e/Å³ along the densest contact of each pair of elements, against the share of the way from the first atom to the second.

| Share | Sn–S, 2.36 Å | Gd–S, 2.79 Å | Tl–S, 2.88 Å | Gd–Gd, 3.81 Å | Tl–Tl, 3.64 Å | Tl–Sn, 3.86 Å |
| --- | --- | --- | --- | --- | --- | --- |
| 0.15 | 26.8 | 22.8 | 20.4 | 6.31 | 10.3 | 8.42 |
| 0.20 | 15.1 | 6.87 | 8.64 | 2.39 | 3.34 | 2.59 |
| 0.25 | 6.53 | 3.3 | 3.51 | 0.88 | 1.18 | 0.915 |
| 0.30 | 2.73 | 1.67 | 1.49 | 0.33 | 0.49 | 0.386 |
| 0.35 | 1.3 | 0.832 | 0.71 | 0.146 | 0.23 | 0.183 |
| 0.40 | 0.799 | 0.456 | 0.397 | 0.0925 | 0.122 | 0.0975 |
| 0.45 | 0.644 | 0.31 | 0.277 | 0.0782 | 0.0775 | 0.0601 |
| 0.50 | 0.631 | 0.289 | 0.253 | 0.0756 | 0.0665 | 0.0482 |
| 0.55 | 0.691 | 0.343 | 0.291 | 0.0782 | 0.0825 | 0.0529 |
| 0.60 | 0.806 | 0.458 | 0.388 | 0.0925 | 0.132 | 0.075 |
| 0.65 | 0.961 | 0.64 | 0.556 | 0.146 | 0.246 | 0.124 |
| 0.70 | 1.14 | 0.885 | 0.8 | 0.329 | 0.509 | 0.236 |
| 0.75 | 1.35 | 1.16 | 1.09 | 0.881 | 1.2 | 0.552 |
| 0.80 | 2.16 | 1.49 | 1.42 | 2.39 | 3.34 | 1.75 |
| 0.85 | 7.93 | 3.53 | 3.07 | 6.31 | 10.3 | 7.12 |

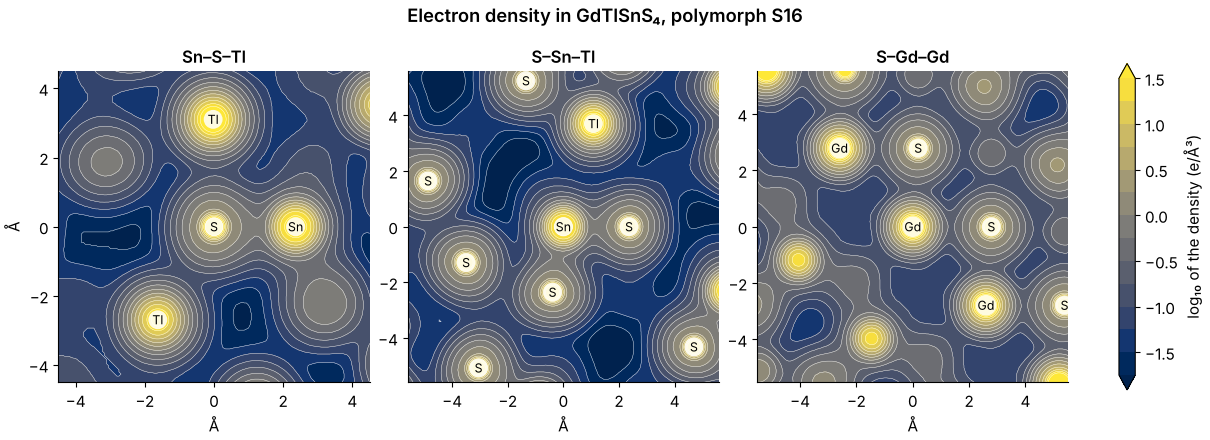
The density of all electrons in planes through Sn–S–Tl, S–Sn–Tl and S–Gd–Gd, with contours a quarter of a decade apart. Atoms within 0.35 Å of a plane are labelled.

The electron localisation function, ELF, is near 1 where electrons pair, 0.5 in a uniform gas, and near 0 between closed shells. It was found from the smooth valence orbitals, as the mean of the two spins', on a grid of 24×70×96 points, so it is only qualitative near a nucleus, and means nothing inside the cores. These are its values along the same lines.

| Share | Sn–S | Gd–S | Tl–S | Gd–Gd | Tl–Tl | Tl–Sn |
| --- | --- | --- | --- | --- | --- | --- |
| 0.25 | 0.09 | 0.80 | 0.19 | 0.60 | 0.38 | 0.43 |
| 0.30 | 0.21 | 0.73 | 0.31 | 0.26 | 0.41 | 0.44 |
| 0.35 | 0.31 | 0.54 | 0.34 | 0.06 | 0.34 | 0.39 |
| 0.40 | 0.35 | 0.27 | 0.25 | 0.04 | 0.22 | 0.25 |
| 0.45 | 0.42 | 0.15 | 0.18 | 0.06 | 0.09 | 0.09 |
| 0.50 | 0.57 | 0.24 | 0.26 | 0.06 | 0.06 | 0.04 |
| 0.55 | 0.72 | 0.53 | 0.47 | 0.05 | 0.13 | 0.05 |
| 0.60 | 0.79 | 0.76 | 0.71 | 0.04 | 0.31 | 0.11 |
| 0.65 | 0.80 | 0.84 | 0.83 | 0.06 | 0.40 | 0.18 |
| 0.70 | 0.77 | 0.86 | 0.87 | 0.25 | 0.44 | 0.23 |
| 0.75 | 0.67 | 0.84 | 0.86 | 0.60 | 0.39 | 0.30 |

| Pair | Mean ELF where the density is least |
| --- | --- |
| Sn–S | 0.46 |
| Gd–S | 0.17 |
| Tl–S | 0.13 |
| Gd–Gd | 0.06 |
| Tl–Tl | 0.05 |
| Tl–Sn | 0.04 |

Its maxima above 0.6 that lie over 0.45 Å from every nucleus mark bonding pairs, lone pairs, or the closed outer shell of an anion or a cation. One this close to a heavy atom can lie inside its core. In a void with almost no density the function is unreliable. Those over 0.5 Å beyond the nearest atom's covalent radius aren't listed. This is the highest beside each site.

| Nearest site | ELF | Fractional position | Distance (Å) | Next nearest | Its distance (Å) |
| --- | --- | --- | --- | --- | --- |
| S15 | 0.93 | 0.458 0.286 0.417 | 0.83 | Tl2 | 2.74 |
| S2 | 0.93 | 0.458 0.757 0.062 | 0.82 | Tl4 | 2.79 |
| S3 | 0.93 | 0.958 0.671 0.438 | 0.80 | Sn1 | 2.67 |
| S12 | 0.92 | 0.458 0.329 0.010 | 0.81 | Tl4 | 2.43 |
| S8 | 0.92 | 0.458 0.843 0.490 | 0.82 | Tl2 | 2.48 |
| S7 | 0.92 | 0.958 0.143 0.062 | 0.77 | Tl1 | 2.22 |
| S11 | 0.91 | 0.167 0.000 0.281 | 0.84 | Tl2 | 2.56 |
| S9 | 0.91 | 0.458 0.000 0.771 | 0.86 | Gd2 | 2.12 |
| S10 | 0.90 | 0.458 0.500 0.729 | 0.87 | Gd1 | 2.14 |
| S1 | 0.90 | 0.167 0.129 0.583 | 0.85 | Gd4 | 2.06 |
| S4 | 0.90 | 0.167 0.614 0.917 | 0.87 | Gd3 | 2.01 |
| S13 | 0.90 | 0.792 0.614 0.240 | 0.82 | Tl3 | 2.43 |
| S5 | 0.90 | 0.958 0.371 0.542 | 0.90 | Sn1 | 2.91 |
| S16 | 0.90 | 0.958 0.857 0.958 | 0.89 | Sn3 | 2.74 |
| S6 | 0.89 | 0.125 0.186 0.760 | 0.85 | Gd4 | 2.02 |
| S14 | 0.89 | 0.125 0.686 0.740 | 0.84 | Gd3 | 2.05 |
| Gd3 | 0.82 | 0.500 0.729 0.875 | 0.63 | S16 | 2.44 |
| Gd4 | 0.82 | 0.458 0.229 0.625 | 0.64 | S1 | 2.53 |
| Gd2 | 0.82 | 0.333 0.086 0.896 | 0.65 | S6 | 2.31 |
| Gd1 | 0.82 | 0.583 0.600 0.604 | 0.62 | S14 | 2.35 |

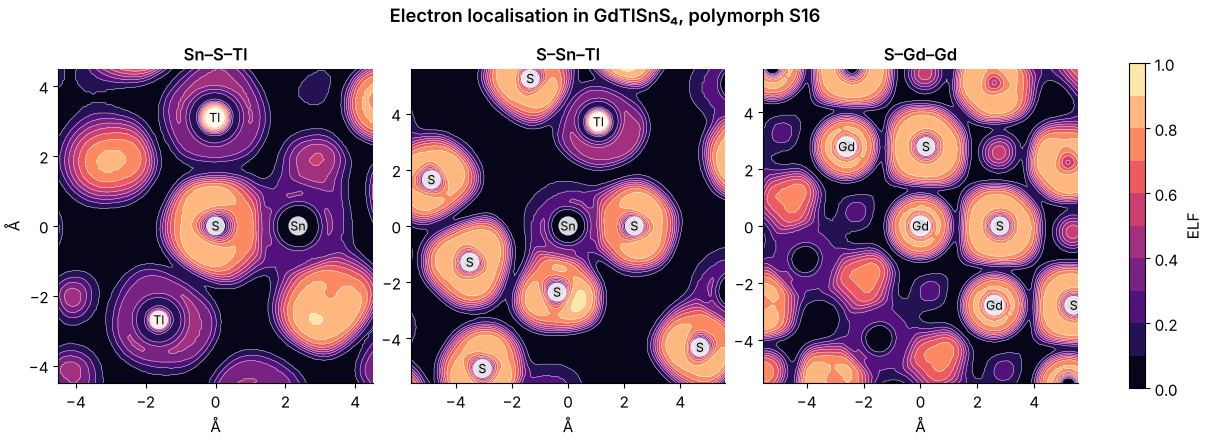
The electron localisation function of the valence electrons in planes through Sn–S–Tl, S–Sn–Tl and S–Gd–Gd. Atoms within 0.35 Å of a plane are labelled, and values inside their cores mean nothing. Any specks or ragged edges where the density is low are numerical noise.

VASP averages an electron's electrostatic energy in the smooth density over a small sphere round each nucleus. Between atoms of one element, a lower energy tends to bind the core electrons more tightly. It isn't a core level, which also feels exchange and correlation, and the true shape of the atom's own shells inside its sphere. So calculated core levels can split by more or less. These are VASP's values in eV, with the atoms in order of atomic number.

```
 average (electrostatic) potential at core
       1-139.3405       2-140.2967       3-139.6622       4-139.2913       5-138.9141
       6-139.5773       7-139.7642       8-139.5232       9-139.5952      10-139.5926
      11-139.4346      12-139.4800      13-139.2991      14-139.5842      15-140.4103
      16-138.8972      17 -82.4128      18 -82.0087      19 -82.3972      20 -81.9988
      21 -86.9777      22 -86.9355      23 -86.9835      24 -86.9762      25 -54.5735
      26 -54.0575      27 -53.9221      28 -53.9644
```

| Site | Energy at the core (eV) | Below the element's mean (eV) | Madelung potential of the Bader charges (V) | Of the nominal charges (V) |
| --- | --- | --- | --- | --- |
| Gd1 | -86.978 | +0.01 | -14.89 | -24.23 |
| Gd2 | -86.936 | -0.03 | -15.12 | -24.75 |
| Gd3 | -86.984 | +0.02 | -15.08 | -24.26 |
| Gd4 | -86.976 | +0.01 | -14.88 | -23.76 |
| Tl1 | -54.574 | +0.44 | -4.82 | -8.91 |
| Tl2 | -54.057 | -0.07 | -6.81 | -12.87 |
| Tl3 | -53.922 | -0.21 | -5.84 | -10.61 |
| Tl4 | -53.964 | -0.16 | -6.57 | -12.31 |
| Sn1 | -82.413 | +0.21 | -12.87 | -30.64 |
| Sn2 | -82.009 | -0.20 | -14.71 | -32.02 |
| Sn3 | -82.397 | +0.19 | -13.66 | -32.47 |
| Sn4 | -81.999 | -0.21 | -14.59 | -31.59 |
| S1 | -139.340 | -0.20 | +9.74 | +17.90 |
| S2 | -140.297 | +0.76 | +6.83 | +17.64 |
| S3 | -139.662 | +0.12 | +9.16 | +18.67 |
| S4 | -139.291 | -0.25 | +9.43 | +17.43 |
| S5 | -138.914 | -0.63 | +11.75 | +18.22 |
| S6 | -139.577 | +0.04 | +12.67 | +21.62 |
| S7 | -139.764 | +0.22 | +9.01 | +18.35 |
| S8 | -139.523 | -0.02 | +8.13 | +17.81 |
| S9 | -139.595 | +0.05 | +10.61 | +21.49 |
| S10 | -139.593 | +0.05 | +10.76 | +21.81 |
| S11 | -139.435 | -0.11 | +7.28 | +15.89 |
| S12 | -139.480 | -0.06 | +8.20 | +18.27 |
| S13 | -139.299 | -0.24 | +7.05 | +16.09 |
| S14 | -139.584 | +0.04 | +12.67 | +21.50 |
| S15 | -140.410 | +0.87 | +7.99 | +19.97 |
| S16 | -138.897 | -0.64 | +11.34 | +17.34 |

The Madelung potentials are Ewald sums over point charges at the other nuclei. A higher one binds electrons more tightly, but it leaves out the atom's own charge and the shapes of its neighbours, so it need not follow small shifts. Their energy, E = ½ Σ qV, is -6.84 eV per atom with the Bader charges and -25.76 with the nominal ones.

## Thermal expansion and heat capacity of polymorph S16

The phonons here are calculated in the learned interatomic potential that was used for the structure search.

A harmonic crystal doesn't expand. A real one does because its frequencies change with strain, so that straining it can lower the phonons' free energy at the cost of some elastic energy. Two routes are taken. The first expands to first order about the static structure, which gives every direction. The second finds the least of the free energy over several volumes, which also gives the bulk modulus against temperature, but it keeps the static shape of the cell at each volume. Neither includes the change of frequency that the phonons' own amplitudes bring.

### Polymorph S16

The structure (P1, 28 atoms) was taken from DFT and relaxed again in the learned potential, since phonons need a structure at rest in the forces that are used. Its volume went from 24.223 to 23.825 Å³ per atom, a change of −1.6%, and the furthest that an atom moved within the cell was 1.721 Å. The conventional cell is then a = 3.781, b = 11.137 and c = 15.843 Å, with α = 90.0°, β = 90.0° and γ = 90.0°.

The force constants come from moving each of the 28 atoms of the primitive cell by ±0.02 Å along three axes, in a supercell of 1848 atoms whose shortest repeat is 36.9 Å. On a mesh of 20×6×4 wave vectors, which avoids Γ, the frequencies reach 11.65 THz and average 5.31 THz. The lowest is 0.22 THz, so none is imaginary.

The mesh's modes are spread as follows, per atom of the crystal. Each mode is divided among the elements by their shares of its kinetic energy.

| Frequency (THz) | All | S | Sn | Gd | Tl |
| --- | --- | --- | --- | --- | --- |
| 0.00 to 0.39 | 0.0024 | 0.0004 | 0.0004 | 0.0005 | 0.0010 |
| 0.39 to 0.78 | 0.0485 | 0.0060 | 0.0058 | 0.0026 | 0.0341 |
| 0.78 to 1.17 | 0.1810 | 0.0095 | 0.0089 | 0.0058 | 0.1568 |
| 1.17 to 1.55 | 0.1933 | 0.0121 | 0.0174 | 0.0089 | 0.1549 |
| 1.55 to 1.94 | 0.0786 | 0.0097 | 0.0161 | 0.0172 | 0.0355 |
| 1.94 to 2.33 | 0.1268 | 0.0245 | 0.0501 | 0.0385 | 0.0137 |
| 2.33 to 2.72 | 0.2124 | 0.0406 | 0.0753 | 0.0766 | 0.0198 |
| 2.72 to 3.11 | 0.1690 | 0.0313 | 0.0457 | 0.0883 | 0.0039 |
| 3.11 to 3.50 | 0.1196 | 0.0577 | 0.0273 | 0.0329 | 0.0017 |
| 3.50 to 3.88 | 0.1074 | 0.0486 | 0.0216 | 0.0357 | 0.0016 |
| 3.88 to 4.27 | 0.1408 | 0.0695 | 0.0242 | 0.0451 | 0.0020 |
| 4.27 to 4.66 | 0.0997 | 0.0635 | 0.0169 | 0.0182 | 0.0010 |
| 4.66 to 5.05 | 0.0838 | 0.0548 | 0.0186 | 0.0096 | 0.0008 |
| 5.05 to 5.44 | 0.0707 | 0.0537 | 0.0038 | 0.0128 | 0.0004 |
| 5.44 to 5.83 | 0.0518 | 0.0437 | 0.0029 | 0.0048 | 0.0003 |
| 5.83 to 6.21 | 0.0838 | 0.0764 | 0.0031 | 0.0040 | 0.0003 |
| 6.21 to 6.60 | 0.1036 | 0.0945 | 0.0036 | 0.0053 | 0.0002 |
| 6.60 to 6.99 | 0.0912 | 0.0822 | 0.0032 | 0.0057 | 0.0001 |
| 6.99 to 7.38 | 0.1030 | 0.0958 | 0.0033 | 0.0037 | 0.0001 |
| 7.38 to 7.77 | 0.1063 | 0.0995 | 0.0030 | 0.0037 | 0.0000 |
| 7.77 to 8.16 | 0.1043 | 0.0975 | 0.0039 | 0.0028 | 0.0000 |
| 8.16 to 8.55 | 0.0893 | 0.0822 | 0.0053 | 0.0017 | 0.0000 |
| 8.55 to 8.93 | 0.1228 | 0.1137 | 0.0072 | 0.0018 | 0.0000 |
| 8.93 to 9.32 | 0.0708 | 0.0632 | 0.0067 | 0.0009 | 0.0000 |
| 9.32 to 9.71 | 0.1107 | 0.0977 | 0.0126 | 0.0004 | 0.0001 |
| 9.71 to 10.10 | 0.1308 | 0.1204 | 0.0097 | 0.0006 | 0.0000 |
| 10.10 to 10.49 | 0.0549 | 0.0487 | 0.0059 | 0.0002 | 0.0000 |
| 10.49 to 10.88 | 0.0506 | 0.0419 | 0.0086 | 0.0001 | 0.0000 |
| 10.88 to 11.26 | 0.0506 | 0.0415 | 0.0090 | 0.0001 | 0.0000 |
| 11.26 to 11.65 | 0.0417 | 0.0334 | 0.0082 | 0.0000 | 0.0000 |

#### Heat capacity and entropy

With x = hν/kT, a mode adds k·x²eˣ/(eˣ − 1)² to the heat capacity, k[x/(eˣ − 1) − ln(1 − e⁻ˣ)] to the entropy, and hν/2 + kT ln(1 − e⁻ˣ) to the free energy. These are averaged over the mesh, and given per atom. The mean square frequency is 38.04 THz², which corresponds to a Debye temperature of (h/k)·√(5⟨ν²⟩/3) = 382 K.

| T (K) | Free energy (meV) | Energy (meV) | Entropy (k) | Cv (k) | Cv (J/(g K)) |
| --- | --- | --- | --- | --- | --- |
| 0 | 32.92 | 32.92 | 0.0000 | 0.0000 | 0.0000 |
| 30 | 32.64 | 33.49 | 0.3274 | 0.5660 | 0.0541 |
| 40 | 32.28 | 34.08 | 0.5223 | 0.7964 | 0.0762 |
| 50 | 31.74 | 34.86 | 0.7229 | 1.0067 | 0.0963 |
| 75 | 29.65 | 37.53 | 1.2202 | 1.4612 | 0.1397 |
| 100 | 26.50 | 41.09 | 1.6923 | 1.8225 | 0.1743 |
| 125 | 22.38 | 45.32 | 2.1298 | 2.0949 | 0.2003 |
| 150 | 17.35 | 50.06 | 2.5303 | 2.2946 | 0.2194 |
| 200 | 4.90 | 60.55 | 3.2289 | 2.5485 | 0.2437 |
| 250 | −10.31 | 71.86 | 3.8143 | 2.6915 | 0.2574 |
| 300 | −27.85 | 83.66 | 4.3133 | 2.7776 | 0.2656 |
| 350 | −47.38 | 95.76 | 4.7459 | 2.8328 | 0.2709 |
| 400 | −68.67 | 108.05 | 5.1267 | 2.8700 | 0.2745 |
| 450 | −91.50 | 120.47 | 5.4664 | 2.8962 | 0.2770 |
| 500 | −115.73 | 132.99 | 5.7726 | 2.9152 | 0.2788 |
| 600 | −167.84 | 158.23 | 6.3065 | 2.9405 | 0.2812 |
| 700 | −224.19 | 183.65 | 6.7610 | 2.9561 | 0.2827 |
| 800 | −284.19 | 209.17 | 7.1565 | 2.9662 | 0.2837 |
| 900 | −347.40 | 234.76 | 7.5063 | 2.9732 | 0.2843 |
| 1000 | −413.46 | 260.40 | 7.8198 | 2.9783 | 0.2848 |

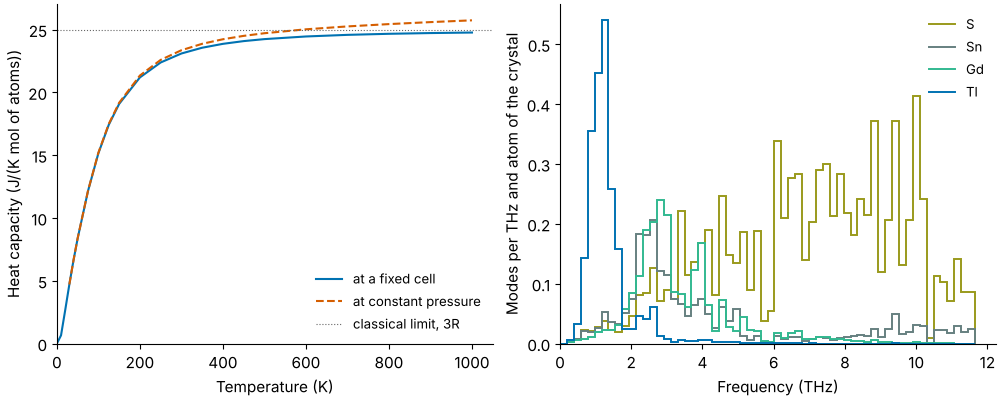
The lattice's heat capacity in S16 (left), and the density of the phonons from which it comes, divided among the elements by their shares of each mode's kinetic energy (right).

#### Stiffness

The cell was strained by ±0.6% in each of the six Voigt directions, with shears as engineering strains, and its atoms were relaxed each time. x, y and z are the Cartesian axes in which the conventional cell's unit vectors are a = (1.000, −0.001, −0.001), b = (0.001, 1.000, −0.014), c = (0.001, 0.014, 1.000). Stresses are in GPa, and positive in tension.

| Strain | xx | yy | zz | yz | xz | xy | Energy (meV/atom) | Largest shift (Å) |
| --- | --- | --- | --- | --- | --- | --- | --- | --- |
| +xx | 0.698 | 0.198 | 0.155 | −0.001 | 0.000 | 0.000 | 0.316 | 0.010 |
| −xx | −0.723 | −0.201 | −0.161 | 0.001 | 0.000 | 0.000 | 0.324 | 0.010 |
| +yy | 0.194 | 0.552 | 0.172 | −0.004 | 0.000 | 0.000 | 0.249 | 0.015 |
| −yy | −0.205 | −0.592 | −0.183 | 0.004 | 0.000 | 0.000 | 0.265 | 0.014 |
| +zz | 0.151 | 0.172 | 0.409 | 0.002 | 0.000 | 0.000 | 0.184 | 0.022 |
| −zz | −0.164 | −0.182 | −0.435 | −0.003 | 0.000 | 0.000 | 0.196 | 0.021 |
| +yz | −0.002 | −0.007 | 0.010 | 0.048 | 0.000 | 0.000 | 0.021 | 0.059 |
| −yz | −0.001 | 0.002 | 0.006 | −0.047 | 0.000 | 0.000 | 0.021 | 0.059 |
| +xz | 0.000 | −0.001 | −0.003 | 0.000 | 0.115 | −0.001 | 0.055 | 0.021 |
| −xz | 0.000 | −0.001 | −0.003 | 0.000 | −0.115 | 0.001 | 0.055 | 0.021 |
| +xy | −0.001 | −0.002 | −0.001 | 0.000 | −0.001 | 0.180 | 0.084 | 0.018 |
| −xy | −0.001 | −0.002 | −0.001 | 0.000 | 0.001 | −0.180 | 0.084 | 0.018 |

Each column of the stiffness is the difference between two such stresses over 0.012. So C₁₁ = (0.698 − (−0.723))/0.012 = 118.4 GPa. Making the matrix symmetric and giving it the relaxed structure's symmetry changes no entry by more than 0.1 GPa.

| C (GPa) | xx | yy | zz | yz | xz | xy |
| --- | --- | --- | --- | --- | --- | --- |
| xx | 118.4 | 33.3 | 26.3 | −0.1 | 0.0 | 0.0 |
| yy | 33.3 | 95.4 | 29.5 | −0.7 | 0.0 | 0.0 |
| zz | 26.3 | 29.5 | 70.3 | 0.3 | 0.0 | 0.0 |
| yz | −0.1 | −0.7 | 0.3 | 7.9 | 0.0 | 0.0 |
| xz | 0.0 | 0.0 | 0.0 | 0.0 | 19.1 | −0.2 |
| xy | 0.0 | 0.0 | 0.0 | 0.0 | −0.2 | 30.1 |

Its least eigenvalue is 7.9 GPa, so it resists every strain. Its inverse is the compliance S, and one over the sum of S's upper left nine entries is the static bulk modulus under even pressure, 48.9 GPa.

#### Grüneisen parameters

The force constants were calculated again in each of the twelve strained cells. A mode with eigenvector e and angular frequency ω then has γᵢ = −⟨e|∂D/∂εᵢ|e⟩/(2ω²) = −∂ln ω/∂εᵢ, where D is the dynamical matrix, and its volume parameter is the mean of γ along x, y and z. The optical modes at Γ are these. Each tensor is given the relaxed structure's symmetry, since a supercell can have less. Modes within 0.005 THz share their mean. No separate long-range electric term is added to the phonons, so the splitting of longitudinal from transverse optical modes is missing at Γ and rough near it.

| Mode | THz | Mostly | γ xx | γ yy | γ zz | γ volume |
| --- | --- | --- | --- | --- | --- | --- |
| 4 | 0.49 | Tl 70% | 2.80 | 3.40 | −7.41 | −0.41 |
| 5 | 0.67 | Tl 90% | −0.17 | −0.63 | 2.05 | 0.42 |
| 6 | 0.73 | Tl 55% | 1.27 | 1.12 | 0.65 | 1.01 |
| 7 | 0.83 | Tl 69% | 0.91 | 1.36 | 3.39 | 1.89 |
| 8 | 0.99 | Tl 85% | 0.66 | −1.33 | 2.17 | 0.50 |
| 9 | 0.99 | Tl 99% | 1.41 | 0.41 | 2.67 | 1.50 |
| 10 | 1.06 | Tl 78% | 1.37 | 2.34 | 2.51 | 2.07 |
| 11 | 1.26 | Tl 85% | 1.95 | 1.42 | 4.11 | 2.49 |
| 12 | 1.37 | Tl 77% | 1.43 | 3.49 | 1.85 | 2.26 |
| 13 | 1.40 | Tl 68% | 1.72 | 4.37 | 2.32 | 2.80 |
| 14 | 1.42 | Sn 63% | 0.29 | 0.88 | 1.23 | 0.80 |
| 15 | 1.57 | Tl 56% | 1.37 | 3.05 | 3.97 | 2.80 |
| 16 | 1.59 | Sn 68% | −0.52 | 0.03 | 1.39 | 0.30 |
| 17 | 1.62 | Tl 62% | 1.05 | 3.87 | 1.85 | 2.26 |
| 18 | 1.79 | Gd 48% | 1.39 | 3.38 | 2.47 | 2.41 |
| 19 | 1.96 | Sn 46% | 1.06 | 0.47 | 0.97 | 0.83 |
| 20 | 1.97 | Sn 38% | 0.73 | 2.71 | 1.62 | 1.69 |
| 21 | 2.13 | Tl 34% | 1.33 | 2.39 | 3.76 | 2.49 |
| 22 | 2.24 | Sn 42% | 0.97 | 0.80 | 1.11 | 0.96 |
| 23 | 2.29 | Sn 50% | 1.10 | 1.53 | 2.46 | 1.70 |
| 24 | 2.33 | Sn 55% | 1.03 | 0.14 | 0.88 | 0.68 |
| 25 | 2.39 | Sn 30% | 1.02 | 0.36 | 0.29 | 0.55 |
| 26 | 2.43 | Gd 83% | 1.25 | 1.57 | 0.59 | 1.13 |
| 27 | 2.65 | Sn 34% | 0.70 | 1.02 | 1.05 | 0.92 |
| 28 | 2.67 | Sn 39% | 1.29 | 1.78 | 0.62 | 1.23 |
| 29 | 2.67 | Gd 78% | 1.78 | 1.80 | 0.75 | 1.44 |
| 30 | 2.81 | Sn 42% | 0.13 | 1.65 | 1.49 | 1.09 |
| 31 | 3.00 | Gd 61% | 0.58 | 3.46 | 0.49 | 1.51 |
| 32 | 3.37 | Gd 43% | 0.79 | 0.58 | 0.74 | 0.70 |
| 33 | 3.43 | S 52% | 0.92 | 0.89 | 1.73 | 1.18 |
| 34 | 3.45 | S 91% | 0.70 | 1.03 | 2.29 | 1.34 |
| 35 | 3.52 | S 93% | 0.60 | 1.28 | 2.01 | 1.30 |
| 36 | 3.63 | S 60% | 0.74 | 1.34 | 0.35 | 0.81 |
| 37 | 3.73 | S 49% | 0.85 | −0.15 | 0.69 | 0.46 |
| 38 | 3.80 | Gd 44% | 0.78 | 2.02 | 0.33 | 1.05 |
| 39 | 3.98 | Gd 79% | 0.45 | 1.87 | 0.47 | 0.93 |
| 40 | 4.11 | Gd 69% | 0.57 | 1.64 | 0.97 | 1.06 |
| 41 | 4.47 | S 76% | 0.83 | 0.04 | −1.22 | −0.11 |
| 42 | 4.56 | S 84% | 1.20 | −0.40 | 2.24 | 1.02 |
| 43 | 4.59 | S 85% | 1.22 | −0.45 | 2.39 | 1.05 |
| 44 | 4.64 | S 71% | 0.38 | 1.18 | 0.69 | 0.75 |
| 45 | 4.84 | S 66% | 0.27 | 1.85 | −0.04 | 0.69 |
| 46 | 5.16 | S 84% | 1.02 | 1.19 | −0.19 | 0.67 |
| 47 | 5.45 | S 73% | 0.98 | 0.97 | 0.76 | 0.90 |
| 48 | 5.68 | S 86% | 0.80 | 0.54 | 0.54 | 0.63 |
| 49 | 6.01 | S 92% | 1.15 | 0.76 | 1.28 | 1.06 |
| 50 | 6.10 | S 89% | 1.04 | 3.61 | 1.29 | 1.98 |
| 51 | 6.16 | S 91% | 0.77 | 0.62 | 1.29 | 0.89 |
| 52 | 6.48 | S 92% | 1.74 | 1.42 | 0.97 | 1.38 |
| 53 | 6.52 | S 82% | 2.14 | 1.07 | 1.17 | 1.46 |
| 54 | 6.62 | S 97% | 1.76 | 1.64 | 0.84 | 1.41 |
| 55 | 6.66 | S 85% | 1.21 | 2.56 | 1.13 | 1.63 |
| 56 | 6.74 | S 89% | 1.63 | 0.86 | 1.33 | 1.27 |
| 57 | 6.86 | S 88% | 1.95 | 1.55 | 0.96 | 1.49 |
| 58 | 7.02 | S 95% | 1.22 | 1.05 | 1.39 | 1.22 |
| 59 | 7.24 | S 96% | 1.31 | 1.32 | 0.68 | 1.10 |
| 60 | 7.31 | S 97% | 1.19 | 1.17 | 0.82 | 1.06 |
| 61 | 7.42 | S 85% | 1.31 | 1.35 | 0.47 | 1.04 |
| 62 | 7.73 | S 96% | 0.76 | 1.56 | 0.50 | 0.94 |
| 63 | 7.97 | S 86% | 1.29 | 1.95 | 0.66 | 1.30 |
| 64 | 8.07 | S 88% | 1.55 | 0.36 | 0.71 | 0.87 |
| 65 | 8.12 | S 94% | 1.19 | 0.76 | 1.22 | 1.06 |
| 66 | 8.13 | S 88% | 1.52 | 0.46 | 0.73 | 0.91 |
| 67 | 8.23 | S 89% | 0.91 | 1.63 | 0.39 | 0.98 |
| 68 | 8.59 | S 94% | 0.74 | 1.27 | 0.50 | 0.84 |
| 69 | 8.91 | S 93% | 1.20 | 1.61 | 0.69 | 1.17 |
| 70 | 9.02 | S 88% | 1.24 | 1.07 | 0.66 | 0.99 |
| 71 | 9.16 | S 81% | 1.27 | 0.48 | 0.66 | 0.80 |
| 72 | 9.18 | S 81% | 1.26 | 0.49 | 0.63 | 0.79 |
| 73 | 9.27 | S 79% | 1.21 | 1.12 | 0.20 | 0.84 |
| 74 | 9.31 | S 86% | 1.12 | 0.79 | 0.39 | 0.77 |
| 75 | 9.75 | S 91% | 1.33 | 0.50 | 0.14 | 0.66 |
| 76 | 9.81 | S 92% | 1.25 | 0.45 | 0.15 | 0.62 |
| 77 | 9.83 | S 94% | 0.99 | 0.49 | 0.83 | 0.77 |
| 78 | 10.01 | S 97% | 0.99 | 0.92 | 0.62 | 0.84 |
| 79 | 10.08 | S 93% | 0.77 | 1.31 | 0.56 | 0.88 |
| 80 | 10.32 | S 90% | 0.77 | 1.40 | 0.49 | 0.89 |
| 81 | 10.89 | S 81% | 0.29 | 0.31 | 0.39 | 0.33 |
| 82 | 11.12 | S 80% | 0.31 | 0.47 | 0.29 | 0.36 |
| 83 | 11.58 | S 79% | 0.46 | 0.72 | 0.38 | 0.52 |
| 84 | 11.62 | S 77% | 0.56 | 0.58 | 0.50 | 0.55 |

Over the whole mesh, with the branches numbered by frequency at each wave vector:

| Branch | Range (THz) | Mean γ | Its standard deviation | Heat capacity at 300 K (k) | Mostly |
| --- | --- | --- | --- | --- | --- |
| 1 | 0.22 to 0.85 | 1.06 | 1.05 | 0.999 | Tl 82% |
| 2 | 0.26 to 0.86 | 1.70 | 0.63 | 0.999 | Tl 83% |
| 3 | 0.40 to 1.08 | 1.61 | 0.63 | 0.998 | Tl 83% |
| 4 | 0.54 to 1.09 | 2.05 | 0.81 | 0.998 | Tl 90% |
| 5 | 0.68 to 1.23 | 1.49 | 0.62 | 0.998 | Tl 82% |
| 6 | 0.76 to 1.32 | 1.63 | 0.63 | 0.997 | Tl 81% |
| 7 | 0.85 to 1.34 | 1.16 | 0.73 | 0.997 | Tl 87% |
| 8 | 0.96 to 1.35 | 1.15 | 0.81 | 0.997 | Tl 88% |
| 9 | 1.01 to 1.39 | 1.70 | 0.54 | 0.997 | Tl 84% |
| 10 | 1.05 to 1.42 | 1.91 | 0.54 | 0.996 | Tl 80% |
| 11 | 1.14 to 1.61 | 2.02 | 0.38 | 0.996 | Tl 83% |
| 12 | 1.28 to 1.61 | 2.09 | 0.25 | 0.995 | Tl 86% |
| 13 | 1.33 to 2.30 | 1.58 | 0.63 | 0.992 | Sn 35% |
| 14 | 1.40 to 2.34 | 1.41 | 0.46 | 0.992 | Sn 39% |
| 15 | 1.46 to 2.45 | 1.31 | 0.48 | 0.991 | Sn 37% |
| 16 | 1.57 to 2.46 | 1.49 | 0.37 | 0.990 | Gd 46% |
| 17 | 1.63 to 2.50 | 1.46 | 0.48 | 0.990 | Gd 37% |
| 18 | 1.75 to 2.54 | 1.23 | 0.55 | 0.989 | Gd 42% |
| 19 | 1.91 to 2.66 | 0.71 | 0.54 | 0.988 | Sn 38% |
| 20 | 1.96 to 2.69 | 0.80 | 0.57 | 0.987 | Sn 38% |
| 21 | 2.10 to 2.73 | 0.97 | 0.40 | 0.987 | Gd 44% |
| 22 | 2.15 to 2.77 | 0.93 | 0.44 | 0.986 | Gd 41% |
| 23 | 2.22 to 2.84 | 0.99 | 0.22 | 0.985 | Gd 46% |
| 24 | 2.28 to 2.90 | 1.05 | 0.33 | 0.985 | Gd 49% |
| 25 | 2.42 to 3.01 | 0.94 | 0.22 | 0.983 | Gd 46% |
| 26 | 2.47 to 3.04 | 0.96 | 0.24 | 0.983 | Gd 45% |
| 27 | 2.60 to 3.27 | 1.05 | 0.24 | 0.981 | Gd 39% |
| 28 | 2.67 to 3.34 | 0.88 | 0.27 | 0.980 | Gd 33% |
| 29 | 2.69 to 3.45 | 0.93 | 0.21 | 0.979 | S 50% |
| 30 | 2.78 to 3.46 | 0.95 | 0.15 | 0.978 | S 47% |
| 31 | 2.99 to 3.98 | 0.79 | 0.33 | 0.975 | S 43% |
| 32 | 3.07 to 4.04 | 0.87 | 0.13 | 0.973 | Gd 47% |
| 33 | 3.35 to 4.07 | 0.96 | 0.19 | 0.972 | Gd 41% |
| 34 | 3.39 to 4.10 | 0.81 | 0.14 | 0.971 | S 47% |
| 35 | 3.52 to 4.10 | 0.77 | 0.20 | 0.969 | S 50% |
| 36 | 3.53 to 4.23 | 0.90 | 0.27 | 0.968 | S 49% |
| 37 | 3.72 to 4.34 | 0.92 | 0.33 | 0.966 | S 54% |
| 38 | 3.72 to 4.40 | 0.77 | 0.26 | 0.965 | S 55% |
| 39 | 3.96 to 4.59 | 0.86 | 0.27 | 0.962 | S 57% |
| 40 | 4.02 to 4.70 | 0.84 | 0.22 | 0.961 | S 50% |
| 41 | 4.47 to 4.98 | 0.65 | 0.22 | 0.955 | S 57% |
| 42 | 4.53 to 5.05 | 0.75 | 0.12 | 0.954 | S 57% |
| 43 | 4.59 to 5.24 | 0.74 | 0.21 | 0.950 | S 74% |
| 44 | 4.64 to 5.36 | 0.78 | 0.19 | 0.949 | S 73% |
| 45 | 4.79 to 5.50 | 0.85 | 0.14 | 0.945 | S 84% |
| 46 | 4.98 to 5.57 | 0.81 | 0.14 | 0.943 | S 85% |
| 47 | 5.37 to 6.16 | 0.96 | 0.12 | 0.933 | S 85% |
| 48 | 5.49 to 6.23 | 0.90 | 0.16 | 0.932 | S 86% |
| 49 | 6.02 to 6.26 | 1.66 | 0.33 | 0.924 | S 92% |
| 50 | 6.08 to 6.31 | 1.60 | 0.26 | 0.922 | S 92% |
| 51 | 6.20 to 6.56 | 1.42 | 0.20 | 0.917 | S 91% |
| 52 | 6.35 to 6.59 | 1.47 | 0.19 | 0.915 | S 91% |
| 53 | 6.50 to 6.78 | 1.40 | 0.14 | 0.911 | S 89% |
| 54 | 6.54 to 6.82 | 1.35 | 0.09 | 0.909 | S 90% |
| 55 | 6.65 to 7.12 | 1.17 | 0.26 | 0.904 | S 93% |
| 56 | 6.78 to 7.26 | 1.22 | 0.18 | 0.900 | S 92% |
| 57 | 6.87 to 7.49 | 1.10 | 0.14 | 0.894 | S 92% |
| 58 | 6.99 to 7.56 | 1.22 | 0.10 | 0.893 | S 93% |
| 59 | 7.26 to 7.57 | 1.21 | 0.15 | 0.891 | S 92% |
| 60 | 7.29 to 7.76 | 1.05 | 0.06 | 0.887 | S 95% |
| 61 | 7.50 to 7.86 | 1.13 | 0.11 | 0.882 | S 94% |
| 62 | 7.66 to 7.92 | 1.11 | 0.08 | 0.879 | S 94% |
| 63 | 7.81 to 8.14 | 1.10 | 0.11 | 0.874 | S 93% |
| 64 | 7.85 to 8.32 | 1.11 | 0.11 | 0.871 | S 93% |
| 65 | 8.12 to 8.50 | 1.10 | 0.10 | 0.864 | S 92% |
| 66 | 8.16 to 8.53 | 1.07 | 0.07 | 0.862 | S 92% |
| 67 | 8.26 to 8.77 | 1.00 | 0.07 | 0.857 | S 93% |
| 68 | 8.61 to 8.80 | 0.96 | 0.07 | 0.853 | S 92% |
| 69 | 8.78 to 8.91 | 0.91 | 0.08 | 0.849 | S 92% |
| 70 | 8.84 to 9.04 | 0.90 | 0.04 | 0.847 | S 91% |
| 71 | 9.01 to 9.26 | 0.88 | 0.05 | 0.839 | S 91% |
| 72 | 9.16 to 9.47 | 0.84 | 0.05 | 0.834 | S 89% |
| 73 | 9.21 to 9.47 | 0.81 | 0.08 | 0.831 | S 86% |
| 74 | 9.34 to 9.51 | 0.78 | 0.08 | 0.830 | S 89% |
| 75 | 9.56 to 9.84 | 0.85 | 0.10 | 0.821 | S 90% |
| 76 | 9.64 to 9.87 | 0.84 | 0.11 | 0.819 | S 91% |
| 77 | 9.86 to 10.06 | 0.81 | 0.03 | 0.813 | S 93% |
| 78 | 9.94 to 10.07 | 0.81 | 0.02 | 0.812 | S 93% |
| 79 | 10.04 to 10.20 | 0.79 | 0.05 | 0.808 | S 89% |
| 80 | 10.07 to 10.38 | 0.78 | 0.06 | 0.804 | S 89% |
| 81 | 10.58 to 10.97 | 0.34 | 0.01 | 0.786 | S 82% |
| 82 | 10.60 to 11.18 | 0.35 | 0.01 | 0.784 | S 82% |
| 83 | 11.19 to 11.64 | 0.58 | 0.04 | 0.765 | S 81% |
| 84 | 11.19 to 11.65 | 0.58 | 0.03 | 0.765 | S 81% |

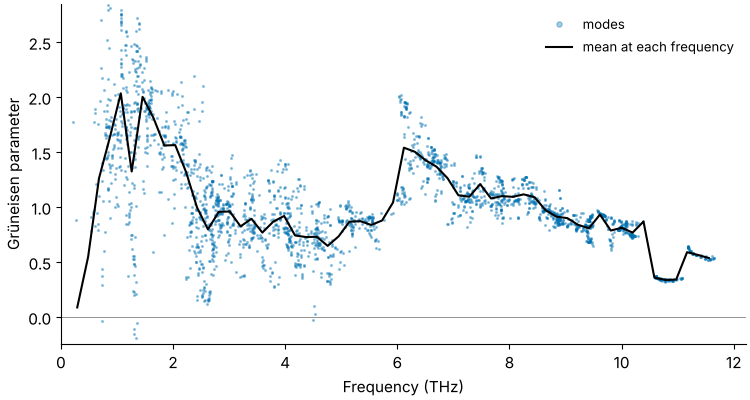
The volume Grüneisen parameters of 2,500 modes of S16 picked at random from the mesh, of which 12 lie outside the plot. A positive one softens as the crystal swells. Modes with a negative one hold 0.5% of the heat capacity at 300 K.

#### Expansion to first order

Warming at a fixed cell builds up a thermal pressure, positive in compression, whose slope with temperature is Σ c·γᵢ/V over the modes, where c is a mode's heat capacity. Letting the cell yield turns that into α = S·Σ c·γ/V. At 300 K, Cv = 2.7776 k per atom and V = 23.825 Å³ per atom, so Cv/V = 1.6096 MPa/K.

| Direction | γ, weighted by heat capacity | Thermal pressure's slope (MPa/K) | α (10⁻⁶/K) |
| --- | --- | --- | --- |
| xx | 1.182 | 1.903 | 9.88 |
| yy | 1.128 | 1.815 | 11.42 |
| zz | 0.959 | 1.543 | 13.47 |
| yz | −0.002 | −0.004 | 0.06 |
| xz | 0.000 | 0.000 | 0.00 |
| xy | 0.000 | 0.000 | 0.00 |

The first three add up to a volume coefficient of 34.8×10⁻⁶/K, and the shears are engineering strains. The tensor's principal values are 9.9, 11.4, 13.5×10⁻⁶/K. Zero-point motion alone swells the static cell by 0.41% in volume. The heat capacity at constant pressure adds T·V·α·C·α, which is 0.0312 k per atom at 300 K.

| T (K) | γ = αBV/Cv | α along a (10⁻⁶/K) | along b | along c | α volume | Volume over the static one (%) | Cp (J/(K mol of atoms)) |
| --- | --- | --- | --- | --- | --- | --- | --- |
| 30 | 1.469 | 1.36 | 2.74 | 5.75 | 9.85 | 0.420 | 4.708 |
| 40 | 1.367 | 1.94 | 3.82 | 7.14 | 12.89 | 0.432 | 6.627 |
| 50 | 1.296 | 2.59 | 4.72 | 8.14 | 15.45 | 0.446 | 8.378 |
| 75 | 1.196 | 4.31 | 6.52 | 9.87 | 20.70 | 0.491 | 12.172 |
| 100 | 1.145 | 5.84 | 7.89 | 11.00 | 24.73 | 0.549 | 15.196 |
| 125 | 1.115 | 7.00 | 8.91 | 11.76 | 27.67 | 0.614 | 17.486 |
| 150 | 1.096 | 7.85 | 9.65 | 12.29 | 29.79 | 0.686 | 19.173 |
| 200 | 1.074 | 8.93 | 10.58 | 12.92 | 32.43 | 0.842 | 21.340 |
| 250 | 1.063 | 9.52 | 11.10 | 13.27 | 33.89 | 1.009 | 22.583 |
| 300 | 1.056 | 9.88 | 11.42 | 13.47 | 34.76 | 1.180 | 23.354 |
| 350 | 1.052 | 10.10 | 11.62 | 13.60 | 35.32 | 1.356 | 23.866 |
| 400 | 1.050 | 10.26 | 11.75 | 13.69 | 35.69 | 1.533 | 24.228 |
| 450 | 1.048 | 10.36 | 11.85 | 13.75 | 35.96 | 1.712 | 24.497 |
| 500 | 1.047 | 10.44 | 11.92 | 13.79 | 36.15 | 1.893 | 24.708 |
| 600 | 1.045 | 10.54 | 12.01 | 13.85 | 36.40 | 2.256 | 25.020 |
| 700 | 1.044 | 10.61 | 12.06 | 13.89 | 36.55 | 2.620 | 25.250 |
| 800 | 1.043 | 10.65 | 12.10 | 13.91 | 36.66 | 2.986 | 25.435 |
| 900 | 1.043 | 10.68 | 12.12 | 13.92 | 36.73 | 3.353 | 25.593 |
| 1000 | 1.042 | 10.70 | 12.14 | 13.94 | 36.78 | 3.721 | 25.734 |

Under 30 K the mesh is too coarse for the few modes that count.

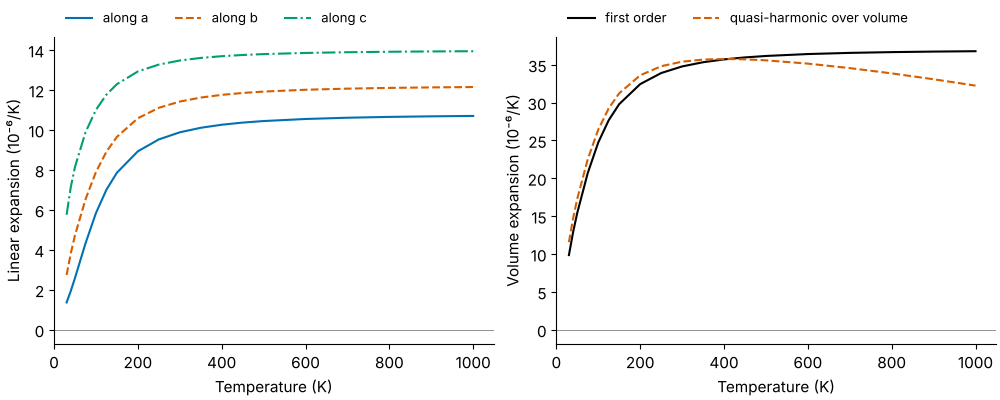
The coefficients of thermal expansion of S16, along the conventional cell's axes to first order (left) and of its volume (right). The quasi-harmonic curve ends where its least free energy leaves the volumes in the fit, or at 1,000 K.

#### The quasi-harmonic approximation over volume

At each of these volumes the cell's shape and the atoms were relaxed in the static potential, and the phonons were calculated again. Energies are in meV per atom, the static one being measured from the static minimum.

| Change (%) | Volume (Å³/atom) | Static energy | Static pressure (GPa) | Lowest mode (THz) | Mean (THz) | Phonons' free energy at 0 K | 300 K | 600 K | 900 K | In the fit |
| --- | --- | --- | --- | --- | --- | --- | --- | --- | --- | --- |
| −3.5 | 22.991 | 4.85 | 1.938 | 0.21 | 5.481 | 34.00 | −24.95 | −162.32 | −339.21 | no |
| −2.0 | 23.349 | 1.53 | 1.054 | 0.21 | 5.404 | 33.53 | −26.19 | −164.68 | −342.70 | no |
| −1.0 | 23.587 | 0.37 | 0.508 | 0.22 | 5.356 | 33.22 | −26.99 | −166.21 | −344.98 | yes |
| 0.0 | 23.825 | 0.00 | 0.000 | 0.22 | 5.307 | 32.92 | −27.85 | −167.84 | −347.40 | yes |
| 1.0 | 24.063 | 0.35 | −0.470 | 0.22 | 5.259 | 32.63 | −28.72 | −169.52 | −349.89 | yes |
| 2.0 | 24.302 | 1.38 | −0.901 | 0.21 | 5.214 | 32.35 | −29.59 | −171.18 | −352.38 | yes |
| 3.5 | 24.659 | 4.04 | −1.473 | 0.21 | 5.151 | 31.96 | −30.87 | −173.65 | −356.04 | yes |
| 5.0 | 25.016 | 7.87 | −1.938 | 0.19 | 5.098 | 31.63 | −32.02 | −175.87 | −359.35 | yes |
| 7.0 | 25.493 | 14.32 | −2.365 | 0.17 | 5.051 | 31.33 | −33.10 | −177.95 | −362.45 | yes |
| 9.5 | 26.089 | 23.74 | −2.641 | 0.11 | 5.015 | 31.11 | −34.05 | −179.81 | −365.22 | yes |

Modes that are imaginary or under 0.1 THz are left out of the sums, and take their entropy with them. So the fit uses the longest run of volumes round the static one in which a real lowest mode keeps a third of its frequency, the share that is left out changes by under 0.05%, the cell relaxed, and the results lie on smooth curves.

The static energy is fitted by a third-order Birch–Murnaghan curve, which gives the calculated pressures within 0.07 GPa, and the phonons' free energy by a parabola, which misses it at 300 K by at most 0.119 meV per atom. Their sum F is least at the equilibrium volume. There B = V·∂²F/∂V², α = (∂s/∂V)/B with s the entropy, and Cp = Cv + T·V·B·α².

| T (K) | Volume (Å³/atom) | B (GPa) | α volume (10⁻⁶/K) | The same to first order | Cp (J/(K mol of atoms)) |
| --- | --- | --- | --- | --- | --- |
| 0 | 23.9271 | 52.2 | 0.0 | 0.0 | 0.000 |
| 50 | 23.9371 | 52.0 | 17.3 | 15.5 | 8.429 |
| 75 | 23.9496 | 51.8 | 22.5 | 20.7 | 12.235 |
| 100 | 23.9640 | 51.7 | 26.4 | 24.7 | 15.268 |
| 125 | 23.9809 | 51.5 | 29.2 | 27.7 | 17.559 |
| 150 | 23.9990 | 51.3 | 31.2 | 29.8 | 19.245 |
| 200 | 24.0378 | 51.0 | 33.6 | 32.4 | 21.406 |
| 250 | 24.0791 | 50.6 | 34.8 | 33.9 | 22.643 |
| 300 | 24.1216 | 50.3 | 35.4 | 34.8 | 23.405 |
| 350 | 24.1648 | 49.9 | 35.7 | 35.3 | 23.908 |
| 400 | 24.2079 | 49.6 | 35.7 | 35.7 | 24.260 |
| 450 | 24.2511 | 49.3 | 35.7 | 36.0 | 24.518 |
| 500 | 24.2942 | 49.1 | 35.6 | 36.1 | 24.715 |
| 600 | 24.3805 | 48.6 | 35.1 | 36.4 | 24.996 |
| 700 | 24.4656 | 48.2 | 34.5 | 36.6 | 25.187 |
| 800 | 24.5494 | 47.9 | 33.8 | 36.7 | 25.325 |
| 900 | 24.6313 | 47.7 | 33.1 | 36.7 | 25.429 |
| 1000 | 24.7120 | 47.6 | 32.2 | 36.8 | 25.508 |

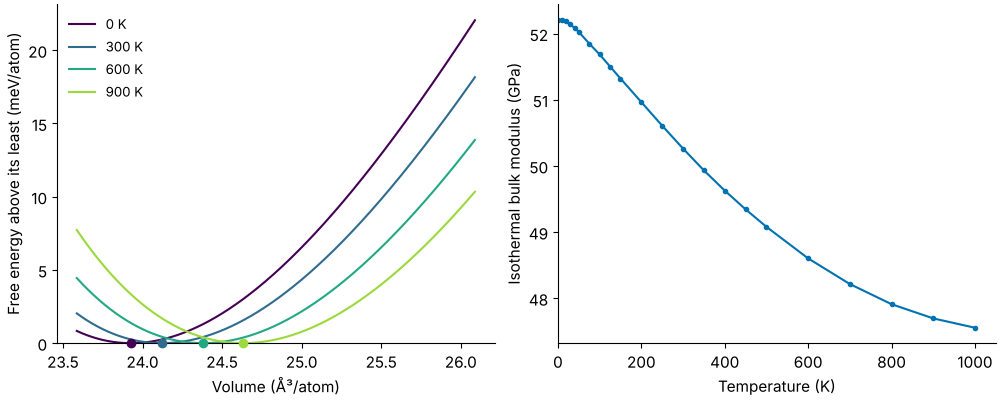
The fitted quasi-harmonic free energy of S16 against volume, each curve measured from its own lowest value, with a dot on each minimum that lies inside the range (left). The bulk modulus is the curvature at the minimum (right).

#### Error bars

The first-order calculation was repeated with a supercell of 728 atoms, a mesh of 14×4×4 and strains of ±1.0%. Its lowest mode is 0.26 THz. At 300 K the two runs give the following.

| Run | α along a (10⁻⁶/K) | along b | along c | α volume | γ = αBV/Cv | Static B (GPa) | Cp (J/(K mol of atoms)) | Entropy (J/(K mol of atoms)) |
| --- | --- | --- | --- | --- | --- | --- | --- | --- |
| Main | 9.88 | 11.42 | 13.47 | 34.76 | 1.06 | 48.92 | 23.35 | 35.86 |
| Repeated | 9.75 | 11.80 | 13.23 | 34.78 | 1.06 | 48.87 | 23.35 | 35.87 |

The fit over volume was repeated without an outer volume.

| Fit | B (GPa) | α volume (10⁻⁶/K) |
| --- | --- | --- |
| All volumes | 50.26 | 35.39 |
| Without the smallest | 51.79 | 35.80 |
| Without the largest | 48.35 | 36.03 |

| Value | Source | Arithmetic | Change |
| --- | --- | --- | --- |
| Volume expansion, first order (10⁻⁶/K) | supercell, mesh and strain | 34.78 − 34.76 | 0.02 |
| Volume expansion, first order (10⁻⁶/K) | the two theories | 35.39 − 34.76 | 0.63 |
| Volume expansion, quasi-harmonic over volume (10⁻⁶/K) | the two theories | 34.76 − 35.39 | −0.63 |
| Volume expansion, quasi-harmonic over volume (10⁻⁶/K) | the fit's range | 36.03 − 35.39 | 0.64 |
| Grüneisen parameter, αBV/Cv | supercell, mesh and strain | 1.06 − 1.06 | 0.00 |
| Grüneisen parameter, αBV/Cv | the two theories | 0.63 × 0.0304, which is BV/Cv in 10⁶ K | 0.02 |
| Cp (J/(K mol of atoms)) | supercell, mesh and strain | 23.35 − 23.35 | 0.00 |
| Cp (J/(K mol of atoms)) | the expansion's bar | 2 × 0.63/34.76 × 0.26, which is Cp − Cv | 0.01 |
| Vibrational entropy (J/(K mol of atoms)) | supercell, mesh and strain | 35.87 − 35.86 | 0.01 |
| Static bulk modulus (GPa) | supercell, mesh and strain | 48.87 − 48.92 | −0.05 |
| Bulk modulus, quasi-harmonic over volume (GPa) | the fit's range | 48.35 − 50.26 | −1.91 |

A value's bar is the root of the sum of the squares of its changes, and at least one in the last place that is printed.

### The polymorph's values

| At 300 K | Value | Error bar | The bar covers |
| --- | --- | --- | --- |
| Volume expansion, first order (10⁻⁶/K) | 34.8 | ±0.6 | supercell, mesh and strain; the two theories |
| Volume expansion, quasi-harmonic over volume (10⁻⁶/K) | 35.4 | ±0.9 | the two theories; the fit's range |
| Grüneisen parameter, αBV/Cv | 1.06 | ±0.02 | supercell, mesh and strain; the two theories |
| Cp (J/(K mol of atoms)) | 23.35 | ±0.01 | supercell, mesh and strain; the expansion's bar |
| Vibrational entropy (J/(K mol of atoms)) | 35.86 | ±0.01 | supercell, mesh and strain |
| Static bulk modulus (GPa) | 48.9 | ±0.1 | supercell, mesh and strain |
| Bulk modulus, quasi-harmonic over volume (GPa) | 50.3 | ±1.9 | the fit's range |
| Cp (J/(g K)) | 0.269 | ±0.001 | supercell, mesh and strain; the expansion's bar |
| Debye temperature of the hot limit, from the mean square frequency (K) | 382 | not calculated | nothing |

The linear expansion of S16 at 300 K, to first order and in 10⁻⁶/K, is:

| Run | Along a | Along b | Along c | Least principal value | Middle | Greatest |
| --- | --- | --- | --- | --- | --- | --- |
| Main | 9.9 | 11.4 | 13.5 | 9.9 | 11.4 | 13.5 |
| Repeated with other settings | 9.7 | 11.8 | 13.2 | 9.7 | 11.8 | 13.2 |

As a test, six supercells were drawn from the harmonic phonons' own distribution of displacements, with zero-point motion. This is the rms force that the harmonic constants miss in them, as a share of the whole, at the first of 100, 300 and 600 K where it passes 40%. The test's supercell is smaller than the phonons', and has harmonic constants of its own. A large share need not shift an element's mean frequency much.

| T (K) | All atoms of S16 | S | Sn | Gd | Tl |
| --- | --- | --- | --- | --- | --- |
| 300 | 24% | 23% | 25% | 21% | 41% |

No bar covers anharmonicity beyond the quasi-harmonic level or the functional's error. For these phonons DFT's structure of S16 was relaxed afresh in the learned potential, which changed it by −1.6% in volume and up to 1.72 Å in an atom's place. The phonons are those of the result, which can differ from the search's structure too. The potential has no spins, so magnetic order, its heat capacity and its coupling to the lattice are left out. For Tl in S16 41% of the rms force isn't harmonic at 300 K, so that element's motion is rough from there. No separate long-range electric term is added to the phonons, so the splitting of longitudinal from transverse optical modes is missing at Γ and rough near it. Values above room temperature assume that the phase survives.

Relaxed in the learned potential, S16 has the same structure as S1 and S2, with no atom over 0.01 Å from its counterpart. So these values are that one structure's, and can't tell those polymorphs apart.

The route over volume fits a parabola to the phonons' free energy and entropy. On the same volumes, other polynomials give:

| T (K) | Fit | Volume expansion (10⁻⁶/K) | Bulk modulus (GPa) |
| --- | --- | --- | --- |
| 300 | Parabola, as above | 35.4 | 50.3 |
| 300 | Cubic | 37.1 | 47.2 |
| 300 | Quartic | 39.4 | 45.9 |

So these quasi-harmonic values hang on the fit's order, which no bar covers. The higher orders also follow the noise more, so they don't replace the parabola's.

## Inelastic neutron scattering of polymorph S16

The phonons here are calculated in the learned interatomic potential that was used for the structure search.

A neutron that creates a phonon loses that phonon's energy, so the scattering at each momentum transfer Q maps the spectrum. For one mode of angular frequency ω and eigenvector e, the strength is |Σ b·exp(−Q·U·Q/2)·(Q·e)/√m|²·(n + 1)·ħ/(2ω). Σ runs over the primitive cell's N atoms, b is the natural element's coherent scattering length in pymatgen's table, U the atom's mean square displacement, m its mass and n the mode's occupation. The dynamical matrix is taken at Q with the atoms' positions in its phases, so e already holds the phase factor through which the atoms interfere. S(Q, E) is the sum of the strengths in an energy bin, averaged over the directions of Q, and divided by N and by the bin's width. Modes under 0.1 THz are left out.

### Polymorph S16

The phonons are the learned potential's, from a supercell of 1848 atoms. In each of 40 shells of Q, 0.25 1/Å thick, 100 vectors were drawn at random. The table gives S(Q, E) in thousandths of fm² per meV and atom, averaged over ranges of Q in 1/Å. Empty rows are skipped. Below the optical modes the scattering comes from few of the vectors, and is the least sure. Warming fills the low modes, but its thermal factor also weakens every one-phonon line, so the warm spectrum can lie under the cold one at high energies.

| Energy (meV) | 20 K, Q 0 to 2 | 20 K, Q 2 to 4 | 20 K, Q 4 to 6 | 20 K, Q 6 to 8 | 20 K, Q 8 to 10 | 300 K, Q 2 to 10 |
| --- | --- | --- | --- | --- | --- | --- |
| 0.0 to 1.3 | 0.5 | 1.5 | 10.9 | 20.7 | 38.3 | 102.6 |
| 1.3 to 2.5 | 2.1 | 21.6 | 36.4 | 82.2 | 122.7 | 233.0 |
| 2.5 to 3.8 | 7.5 | 65.6 | 158.1 | 288.1 | 443.7 | 541.3 |
| 3.8 to 5.0 | 8.0 | 65.5 | 166.6 | 318.0 | 455.7 | 485.6 |
| 5.0 to 6.3 | 6.9 | 53.5 | 139.9 | 264.5 | 397.5 | 382.3 |
| 6.3 to 7.5 | 2.5 | 19.5 | 49.1 | 87.8 | 133.5 | 132.0 |
| 7.5 to 8.8 | 1.1 | 12.9 | 28.6 | 57.8 | 86.5 | 104.1 |
| 8.8 to 10.0 | 2.0 | 21.3 | 51.1 | 94.4 | 150.0 | 155.4 |
| 10.0 to 11.3 | 2.7 | 26.7 | 68.3 | 120.5 | 194.3 | 181.2 |
| 11.3 to 12.5 | 1.6 | 17.8 | 45.4 | 83.6 | 132.5 | 127.8 |
| 12.5 to 13.8 | 0.9 | 9.5 | 26.5 | 44.7 | 73.8 | 64.2 |
| 13.8 to 15.0 | 1.2 | 10.4 | 24.2 | 45.9 | 68.3 | 50.5 |
| 15.0 to 16.3 | 1.0 | 8.3 | 20.3 | 34.7 | 60.0 | 42.8 |
| 16.3 to 17.5 | 1.2 | 9.8 | 26.6 | 46.0 | 70.2 | 48.4 |
| 17.5 to 18.8 | 0.5 | 3.9 | 11.4 | 19.1 | 30.0 | 19.2 |
| 18.8 to 20.0 | 0.8 | 7.2 | 17.5 | 30.6 | 46.1 | 30.9 |
| 20.0 to 21.3 | 0.6 | 4.4 | 12.2 | 22.2 | 32.8 | 20.7 |
| 21.3 to 22.6 | 0.4 | 2.6 | 8.2 | 13.2 | 19.8 | 11.5 |
| 22.6 to 23.8 | 0.4 | 2.6 | 6.5 | 12.6 | 17.5 | 9.9 |
| 23.8 to 25.1 | 0.2 | 1.3 | 3.4 | 5.7 | 8.8 | 5.2 |
| 25.1 to 26.3 | 0.7 | 4.4 | 11.8 | 21.6 | 32.4 | 19.3 |
| 26.3 to 27.6 | 0.7 | 4.6 | 11.6 | 21.2 | 31.8 | 18.8 |
| 27.6 to 28.8 | 0.5 | 3.3 | 7.9 | 15.3 | 23.1 | 13.2 |
| 28.8 to 30.1 | 0.5 | 3.3 | 8.7 | 15.5 | 23.8 | 13.7 |
| 30.1 to 31.3 | 0.7 | 3.9 | 10.1 | 18.4 | 28.3 | 15.9 |
| 31.3 to 32.6 | 0.5 | 3.2 | 8.4 | 16.5 | 24.2 | 13.4 |
| 32.6 to 33.8 | 0.4 | 2.5 | 6.6 | 12.4 | 19.9 | 10.5 |
| 33.8 to 35.1 | 0.7 | 2.8 | 7.6 | 13.8 | 22.4 | 11.5 |
| 35.1 to 36.3 | 0.5 | 2.1 | 6.5 | 12.5 | 18.9 | 9.6 |
| 36.3 to 37.6 | 0.5 | 2.6 | 7.7 | 14.4 | 23.1 | 11.4 |
| 37.6 to 38.8 | 0.5 | 2.5 | 6.2 | 11.7 | 18.1 | 8.2 |
| 38.8 to 40.1 | 0.6 | 2.6 | 8.2 | 14.1 | 20.4 | 9.2 |
| 40.1 to 41.3 | 0.7 | 3.0 | 8.1 | 15.6 | 23.7 | 10.8 |
| 41.3 to 42.6 | 0.6 | 2.5 | 7.0 | 12.8 | 18.9 | 8.0 |
| 42.6 to 43.8 | 0.0 | 0.2 | 0.7 | 1.2 | 1.6 | 0.6 |
| 43.8 to 45.1 | 0.3 | 1.2 | 3.9 | 7.5 | 10.6 | 3.3 |
| 45.1 to 46.4 | 0.3 | 1.0 | 2.9 | 5.7 | 7.0 | 2.9 |
| 46.4 to 47.6 | 0.2 | 0.8 | 2.4 | 5.3 | 7.8 | 3.0 |
| 47.6 to 48.9 | 0.1 | 0.4 | 1.1 | 2.1 | 3.0 | 1.2 |

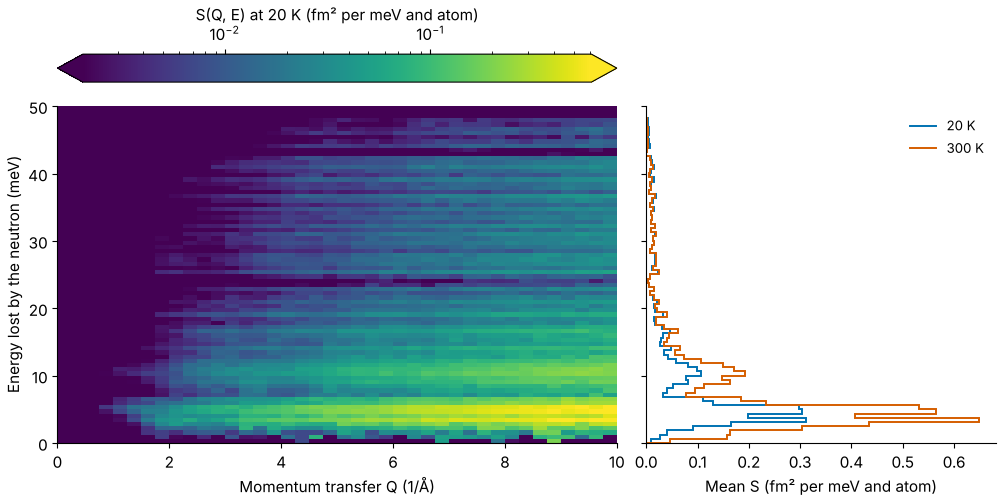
The coherent one-phonon scattering by a powder of S16 at 20 K (left, on a logarithmic scale), and its mean over Q from 2 to 10 1/Å at two temperatures (right). The speckle comes from sampling 100 vectors in each shell of Q.

These are the peaks of the mean spectrum at 20 K. A peak is a bin, 0.63 meV wide, that stands over three combined standard errors above the dip between it and any higher one. The search starts after the first bin that lies wholly above 0.1 THz, and at most the ten highest are listed.

| Energy (meV) | THz | S (fm² per meV and atom) | Standard error of S over ten batches of directions |
| --- | --- | --- | --- |
| 3.4 | 0.83 | 0.3119 | ±0.0059 |
| 4.7 | 1.14 | 0.3043 | ±0.0035 |
| 10.3 | 2.50 | 0.1064 | ±0.0009 |
| 14.1 | 3.41 | 0.0481 | ±0.0008 |
| 16.6 | 4.01 | 0.0458 | ±0.0010 |
| 19.1 | 4.62 | 0.0327 | ±0.0006 |
| 21.0 | 5.07 | 0.0211 | ±0.0005 |
| 25.4 | 6.13 | 0.0234 | ±0.0003 |
| 27.2 | 6.59 | 0.0174 | ±0.0003 |
| 36.6 | 8.86 | 0.0185 | ±0.0004 |

### Limits

As a test, six supercells were drawn from the harmonic phonons' own distribution of displacements, with zero-point motion. This is the rms force that the harmonic constants miss in them, as a share of the whole, at the first of 100, 300 and 600 K where it passes 40%. The test's supercell is smaller than the phonons', and has harmonic constants of its own. A large share need not shift an element's mean frequency much.

| T (K) | All atoms of S16 | S | Sn | Gd | Tl |
| --- | --- | --- | --- | --- | --- |
| 300 | 24% | 23% | 25% | 21% | 41% |

The bars cover the sampling alone. Incoherent scattering, absorption, scattering by several phonons and the modes' widths are left out, as is which Q and E an instrument can reach. For these phonons DFT's structure of S16 was relaxed afresh in the learned potential, which changed it by −1.6% in volume and up to 1.72 Å in an atom's place. The phonons are those of the result, which can differ from the search's structure too. For Tl in S16 41% of the rms force isn't harmonic at 300 K, so that element's motion is rough from there. No separate long-range electric term is added to the phonons, so the splitting of longitudinal from transverse optical modes is missing at Γ and rough near it. Neutrons are strongly absorbed by natural Gd, and that absorption is left out. The potential has no spins, and magnetic scattering is left out. The scattering length of Gd is complex and depends on energy, and one real number is used for it.

Relaxed in the learned potential, S16 has the same structure as S1 and S2, with no atom over 0.01 Å from its counterpart. So these values are that one structure's, and can't tell those polymorphs apart.

## Powder patterns and thermal motion of polymorph S16

DFT here is VASP in r²SCAN+rVV10.

The phonons here are calculated in the learned interatomic potential that was used for the structure search.

A powder pattern is how a laboratory would recognise the phase. The lines' places follow from the cell by Bragg's law, λ = 2d sin θ, and their strengths from the structure factor F = Σ f·exp(−2π² g·U·g)·exp(2πi g·r), summed over the atoms. Here g is the reciprocal vector of length 1/d, r an atom's place, U its tensor of mean square displacements, and f its scattering strength. For X-rays f starts at the atomic number and falls with sin θ/λ, and for neutrons it's a fixed length, which doesn't grow with the atomic number. Both come from standard tables for neutral, natural atoms. The wavelength is set to λ = 1.5406 Å (copper Kα₁) throughout.

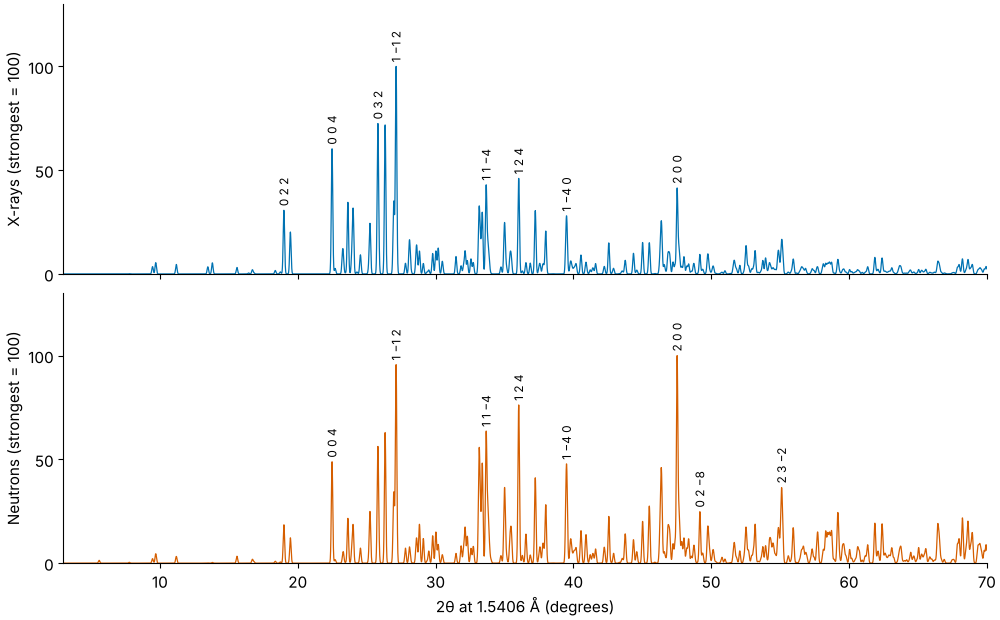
The calculated powder pattern of S16, for X-rays (top) and neutrons (bottom). Lines are given a full width of 0.12°, and some strong peaks are labelled, in the conventional cell of S16, by the reflection that adds the most at their top.

### Polymorph S16

DFT's static cell, in P1, has a = 3.810, b = 11.317 and c = 15.737 Å, with α = 88.5°, β = 90.0° and γ = 89.9°. The thermal strain comes from the learned potential's phonons in twelve strained cells. To first order it is the elastic compliance times Σ E·γ/V, where E is a mode's energy with its zero-point part, γ its Grüneisen tensor and V the volume. At 300 K that gives 0.35%, 0.39% and 0.44% along a, b and c. The cell then has a = 3.823, b = 11.361 and c = 15.805 Å, with α = 88.5°, β = 90.0° and γ = 89.9°, which is 1.2% larger in volume. The fractional coordinates are left as DFT's.

#### Thermal motion

An atom of mass m has U = Σ E·e·e*/(m·ω²), averaged over the mesh's wave vectors and summed over the branches, where E is a mode's energy with its zero-point part and e the atom's part of its eigenvector. These come from the learned potential's harmonic phonons, on a mesh of 20×6×4. A finite mesh misses a little of the longest waves' motion. At 300 K the distinct sites have the following, in Å², with B = 8π²U for the mean.

| Element and Wyckoff letter | x | y | z | Least U | Middle | Greatest | Mean U | B |
| --- | --- | --- | --- | --- | --- | --- | --- | --- |
| S a | 0.9672 | 0.0994 | 0.5721 | 0.0073 | 0.0082 | 0.0105 | 0.0087 | 0.68 |
| S a | 0.4662 | 0.7894 | 0.1083 | 0.0109 | 0.0128 | 0.0265 | 0.0168 | 1.32 |
| S a | 0.9652 | 0.6133 | 0.4673 | 0.0090 | 0.0108 | 0.0120 | 0.0106 | 0.84 |
| S a | 0.9676 | 0.5849 | 0.9337 | 0.0073 | 0.0082 | 0.0105 | 0.0087 | 0.68 |
| S a | 0.9671 | 0.3824 | 0.5982 | 0.0066 | 0.0067 | 0.0130 | 0.0088 | 0.69 |
| S a | 0.9676 | 0.1806 | 0.7989 | 0.0066 | 0.0069 | 0.0078 | 0.0071 | 0.56 |
| S a | 0.9672 | 0.0909 | 0.0317 | 0.0090 | 0.0108 | 0.0120 | 0.0106 | 0.84 |
| S a | 0.4682 | 0.8198 | 0.5393 | 0.0075 | 0.0079 | 0.0091 | 0.0082 | 0.64 |
| S a | 0.4676 | 0.9422 | 0.7363 | 0.0067 | 0.0069 | 0.0142 | 0.0093 | 0.73 |
| S a | 0.4671 | 0.4431 | 0.7677 | 0.0067 | 0.0068 | 0.0142 | 0.0093 | 0.73 |
| S a | 0.9649 | 0.0073 | 0.2608 | 0.0127 | 0.0179 | 0.0396 | 0.0234 | 1.85 |
| S a | 0.4670 | 0.2998 | 0.9635 | 0.0075 | 0.0079 | 0.0092 | 0.0082 | 0.64 |
| S a | 0.9716 | 0.5751 | 0.2396 | 0.0127 | 0.0179 | 0.0397 | 0.0234 | 1.85 |
| S a | 0.9671 | 0.6829 | 0.7027 | 0.0066 | 0.0069 | 0.0078 | 0.0071 | 0.56 |
| S a | 0.4766 | 0.3208 | 0.3700 | 0.0109 | 0.0128 | 0.0265 | 0.0167 | 1.32 |
| S a | 0.9678 | 0.8699 | 0.9022 | 0.0066 | 0.0067 | 0.0130 | 0.0088 | 0.69 |
| Sn a | 0.9759 | 0.4593 | 0.3665 | 0.0087 | 0.0104 | 0.0194 | 0.0128 | 1.01 |
| Sn a | 0.9678 | 0.8927 | 0.6333 | 0.0063 | 0.0068 | 0.0100 | 0.0077 | 0.61 |
| Sn a | 0.9651 | 0.9211 | 0.1249 | 0.0087 | 0.0103 | 0.0195 | 0.0128 | 1.01 |
| Sn a | 0.9671 | 0.3837 | 0.8713 | 0.0063 | 0.0068 | 0.0100 | 0.0077 | 0.61 |
| Gd a | 0.4658 | 0.5631 | 0.5999 | 0.0054 | 0.0065 | 0.0078 | 0.0066 | 0.52 |
| Gd a | 0.4680 | 0.0502 | 0.8998 | 0.0054 | 0.0065 | 0.0079 | 0.0066 | 0.52 |
| Gd a | 0.4674 | 0.7133 | 0.8379 | 0.0051 | 0.0079 | 0.0084 | 0.0071 | 0.56 |
| Gd a | 0.4671 | 0.2251 | 0.6656 | 0.0051 | 0.0079 | 0.0085 | 0.0071 | 0.56 |
| Tl a | 0.9979 | 0.2399 | 0.1828 | 0.0252 | 0.0282 | 0.0354 | 0.0296 | 2.34 |
| Tl a | 0.4666 | 0.0433 | 0.4225 | 0.0183 | 0.0248 | 0.0311 | 0.0247 | 1.95 |
| Tl a | 0.4676 | 0.7577 | 0.3211 | 0.0251 | 0.0281 | 0.0355 | 0.0296 | 2.34 |
| Tl a | 0.4712 | 0.5121 | 0.0873 | 0.0183 | 0.0248 | 0.0310 | 0.0247 | 1.95 |

| T (K) | Mean U of S | Mean U of Sn | Mean U of Gd | Mean U of Tl |
| --- | --- | --- | --- | --- |
| 0 | 0.0029 | 0.0015 | 0.0011 | 0.0022 |
| 100 | 0.0048 | 0.0037 | 0.0025 | 0.0092 |
| 200 | 0.0081 | 0.0069 | 0.0046 | 0.0182 |
| 300 | 0.0116 | 0.0103 | 0.0069 | 0.0272 |
| 400 | 0.0152 | 0.0136 | 0.0091 | 0.0362 |
| 600 | 0.0226 | 0.0204 | 0.0136 | 0.0542 |
| 900 | 0.0337 | 0.0305 | 0.0204 | 0.0813 |

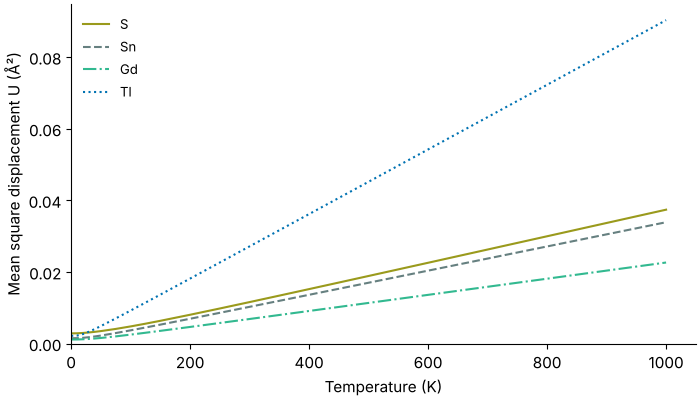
The harmonic mean square displacement along one direction in S16, averaged over directions and over each element's atoms. What remains at 0 K is zero-point motion.

#### The strongest X-ray line, worked through

For 0 3 −2, d = 3.3806 Å, so 2θ = 26.34° and sin θ/λ = 0.1479 per Å. Each element's sum is over its atoms in the calculated cell of 28, and holds their phases and thermal factors.

| Element | f (electrons) | Sum, real part | Imaginary part |
| --- | --- | --- | --- |
| S | 12.65 | 3.702 | 1.247 |
| Sn | 43.43 | −3.238 | 0.211 |
| Gd | 56.11 | −3.083 | 1.901 |
| Tl | 73.08 | −2.050 | 1.719 |

Adding f times each sum gives |F| = 489.6 electrons. The line's strength is |F|² times the number of equivalent reflections, 2, times the Lorentz and polarisation factor (1 + cos²2θ)/(sin²θ·cos θ) = 35.7. Neutrons have the same form without the factor 1 + cos²2θ.

#### Lines

From 2θ = 3.1° to 70°, 399 distinct reflections reach 1% of the strongest for X-rays or for neutrons. These are the 150 strongest. Reflections that overlap are listed apart.

| h k l | d (Å) | 2θ (°) | Equivalents | X-ray F (electrons) | X-ray strength (strongest = 100) | Neutron F (fm) | Neutron strength (strongest = 100) |
| --- | --- | --- | --- | --- | --- | --- | --- |
| 0 1 −1 | 9.1124 | 9.70 | 2 | 48.4 | 7.6 | 5.8 | 4.7 |
| 0 0 2 | 7.9000 | 11.19 | 2 | 51.3 | 6.4 | 5.6 | 3.3 |
| 0 1 −2 | 6.4091 | 13.81 | 2 | 68.5 | 7.4 | 2.3 | 0.4 |
| 0 2 2 | 4.6679 | 19.00 | 2 | 227.5 | 42.7 | 22.7 | 19.1 |
| 0 2 −2 | 4.5562 | 19.47 | 2 | 189.3 | 28.1 | 18.9 | 12.6 |
| 0 0 4 | 3.9500 | 22.49 | 2 | 379.9 | 83.9 | 43.5 | 50.5 |
| 1 0 0 | 3.8231 | 23.25 | 2 | 145.5 | 11.5 | 7.3 | 1.3 |
| 0 2 −3 | 3.8133 | 23.31 | 2 | 127.3 | 8.7 | 14.2 | 5.0 |
| 0 1 4 | 3.7608 | 23.64 | 2 | 302.8 | 48.0 | 30.4 | 22.3 |
| 1 0 −1 | 3.7159 | 23.93 | 2 | 111.9 | 6.4 | 12.2 | 3.5 |
| 0 1 −4 | 3.7016 | 24.02 | 2 | 279.8 | 39.6 | 26.3 | 16.2 |
| 1 1 0 | 3.6252 | 24.54 | 2 | 115.7 | 6.5 | 12.9 | 3.7 |
| 1 −1 0 | 3.6215 | 24.56 | 2 | 118.1 | 6.7 | 13.3 | 4.0 |
| 1 1 −1 | 3.5271 | 25.23 | 2 | 191.8 | 16.8 | 24.3 | 12.6 |
| 1 −1 1 | 3.5237 | 25.25 | 2 | 195.5 | 17.4 | 25.2 | 13.6 |
| 0 3 2 | 3.4486 | 25.81 | 2 | 463.1 | 93.4 | 50.9 | 53.0 |
| 1 0 −2 | 3.4413 | 25.87 | 2 | 126.4 | 6.9 | 15.2 | 4.7 |
| 0 3 −2 | 3.3806 | 26.34 | 2 | 489.6 | 100.0 | 57.6 | 65.1 |
| 1 1 2 | 3.3051 | 26.96 | 2 | 242.2 | 23.3 | 29.9 | 16.8 |
| −1 1 2 | 3.3023 | 26.98 | 2 | 256.7 | 26.1 | 31.9 | 19.1 |
| 1 1 −2 | 3.2847 | 27.13 | 2 | 407.8 | 65.2 | 48.9 | 44.5 |
| 0 2 4 | 3.2823 | 27.15 | 2 | 98.2 | 3.8 | 18.5 | 6.3 |
| 1 −1 2 | 3.2820 | 27.15 | 2 | 433.6 | 73.6 | 52.1 | 50.4 |
| 0 2 −4 | 3.2045 | 27.82 | 2 | 138.9 | 7.2 | 20.5 | 7.5 |
| 1 2 0 | 3.1739 | 28.09 | 2 | 197.2 | 14.2 | 17.1 | 5.1 |
| 1 −2 0 | 3.1689 | 28.14 | 2 | 173.1 | 10.9 | 14.8 | 3.8 |
| 1 2 1 | 3.1203 | 28.58 | 2 | 144.1 | 7.3 | 16.9 | 4.8 |
| −1 2 1 | 3.1156 | 28.63 | 2 | 163.9 | 9.4 | 20.1 | 6.7 |
| 0 3 3 | 3.1120 | 28.66 | 2 | 134.6 | 6.3 | 13.4 | 3.0 |
| 1 0 −3 | 3.0939 | 28.83 | 2 | 145.0 | 7.2 | 23.2 | 8.9 |
| 1 0 3 | 3.0939 | 28.83 | 2 | 150.2 | 7.8 | 24.4 | 9.9 |
| 0 1 5 | 3.0647 | 29.11 | 2 | 144.2 | 7.0 | 27.5 | 12.2 |
| 0 1 −5 | 3.0245 | 29.51 | 2 | 89.6 | 2.6 | 19.5 | 6.0 |
| 1 1 3 | 2.9976 | 29.78 | 2 | 151.7 | 7.4 | 21.6 | 7.3 |
| −1 1 3 | 2.9955 | 29.80 | 2 | 143.6 | 6.6 | 20.7 | 6.7 |
| 1 1 −3 | 2.9749 | 30.01 | 2 | 157.5 | 7.8 | 22.9 | 8.0 |
| 1 −1 3 | 2.9728 | 30.04 | 2 | 157.2 | 7.8 | 22.5 | 7.7 |
| 1 2 2 | 2.9597 | 30.17 | 2 | 159.8 | 8.0 | 16.8 | 4.3 |
| −1 2 2 | 2.9557 | 30.21 | 2 | 185.9 | 10.8 | 19.5 | 5.8 |
| 0 4 0 | 2.8394 | 31.48 | 2 | 202.4 | 11.7 | 18.6 | 4.9 |
| 0 4 1 | 2.8071 | 31.85 | 2 | 140.2 | 5.5 | 25.0 | 8.6 |
| 0 2 5 | 2.7918 | 32.03 | 2 | 135.6 | 5.0 | 22.0 | 6.6 |
| 0 4 −1 | 2.7823 | 32.15 | 2 | 235.0 | 15.1 | 35.8 | 17.3 |
| 0 3 4 | 2.7688 | 32.31 | 2 | 181.1 | 8.8 | 31.5 | 13.3 |
| 1 2 −3 | 2.7014 | 33.14 | 2 | 249.4 | 15.9 | 38.1 | 18.5 |
| 0 3 −4 | 2.6990 | 33.17 | 2 | 223.1 | 12.7 | 38.0 | 18.3 |
| 1 −2 3 | 2.6983 | 33.17 | 2 | 231.0 | 13.6 | 35.4 | 16.0 |
| 0 4 2 | 2.6940 | 33.23 | 2 | 184.2 | 8.6 | 31.8 | 12.8 |
| 1 3 0 | 2.6923 | 33.25 | 2 | 173.5 | 7.6 | 23.3 | 6.9 |
| 1 −3 0 | 2.6878 | 33.31 | 2 | 168.5 | 7.2 | 22.3 | 6.3 |
| 1 1 4 | 2.6818 | 33.39 | 2 | 288.9 | 21.0 | 44.9 | 25.3 |
| −1 1 4 | 2.6803 | 33.40 | 2 | 275.4 | 19.0 | 43.3 | 23.6 |
| 1 3 1 | 2.6621 | 33.64 | 2 | 208.0 | 10.7 | 26.5 | 8.7 |
| 1 1 −4 | 2.6601 | 33.67 | 2 | 300.3 | 22.2 | 46.4 | 26.6 |
| 1 −1 4 | 2.6586 | 33.68 | 2 | 282.3 | 19.6 | 44.3 | 24.3 |
| −1 3 1 | 2.6577 | 33.70 | 2 | 199.9 | 9.8 | 25.4 | 8.0 |
| 0 4 −2 | 2.6506 | 33.79 | 2 | 249.5 | 15.2 | 41.6 | 21.3 |
| 1 3 −1 | 2.6461 | 33.85 | 2 | 152.6 | 5.7 | 23.5 | 6.7 |
| 1 −3 1 | 2.6418 | 33.90 | 2 | 148.4 | 5.3 | 23.0 | 6.5 |
| 1 3 2 | 2.5627 | 34.99 | 2 | 311.3 | 22.0 | 45.4 | 23.8 |
| −1 3 2 | 2.5588 | 35.04 | 2 | 280.2 | 17.7 | 41.3 | 19.6 |
| 1 3 −2 | 2.5344 | 35.39 | 2 | 184.7 | 7.5 | 26.0 | 7.6 |
| 1 −3 2 | 2.5306 | 35.44 | 2 | 182.2 | 7.3 | 25.3 | 7.2 |
| 0 4 3 | 2.5264 | 35.50 | 2 | 188.3 | 7.8 | 33.4 | 12.5 |
| 1 2 4 | 2.4916 | 36.02 | 2 | 402.8 | 34.5 | 62.2 | 42.3 |
| −1 2 4 | 2.4892 | 36.05 | 2 | 397.3 | 33.5 | 61.6 | 41.4 |
| 1 2 −4 | 2.4571 | 36.54 | 2 | 137.9 | 3.9 | 26.5 | 7.5 |
| 1 −2 4 | 2.4548 | 36.58 | 2 | 140.1 | 4.0 | 27.1 | 7.8 |
| 0 2 6 | 2.4126 | 37.24 | 2 | 408.9 | 33.1 | 55.6 | 31.8 |
| −1 3 3 | 2.4119 | 37.25 | 2 | 174.3 | 6.0 | 25.6 | 6.7 |
| 1 3 −3 | 2.3798 | 37.77 | 2 | 143.9 | 4.0 | 24.4 | 6.0 |
| 0 2 −6 | 2.3660 | 38.00 | 2 | 386.6 | 28.3 | 53.8 | 28.6 |
| 1 4 0 | 2.2813 | 39.47 | 2 | 359.7 | 22.5 | 56.0 | 29.0 |
| 1 −4 0 | 2.2776 | 39.53 | 2 | 380.0 | 25.0 | 58.8 | 31.9 |
| 1 4 1 | 2.2645 | 39.77 | 2 | 176.1 | 5.3 | 28.7 | 7.5 |
| −1 4 1 | 2.2609 | 39.84 | 2 | 172.8 | 5.1 | 28.0 | 7.2 |
| 1 2 −5 | 2.2235 | 40.54 | 2 | 190.8 | 6.0 | 29.2 | 7.5 |
| 1 −2 5 | 2.2218 | 40.57 | 2 | 195.4 | 6.2 | 29.7 | 7.8 |
| 1 1 −6 | 2.1224 | 42.56 | 2 | 270.1 | 10.7 | 38.4 | 11.9 |
| 1 −1 6 | 2.1216 | 42.58 | 2 | 265.2 | 10.3 | 37.9 | 11.6 |
| 1 3 5 | 2.0680 | 43.74 | 2 | 172.9 | 4.1 | 29.7 | 6.8 |
| −1 3 5 | 2.0660 | 43.78 | 2 | 190.0 | 5.0 | 32.1 | 7.9 |
| 1 2 6 | 2.0410 | 44.35 | 2 | 235.4 | 7.4 | 28.9 | 6.3 |
| −1 2 6 | 2.0397 | 44.38 | 2 | 228.9 | 7.0 | 28.1 | 5.9 |
| 1 2 −6 | 2.0125 | 45.01 | 2 | 285.5 | 10.6 | 37.9 | 10.5 |
| 1 −2 6 | 2.0113 | 45.04 | 2 | 297.3 | 11.4 | 39.1 | 11.2 |
| 1 4 4 | 1.9933 | 45.47 | 2 | 171.2 | 3.7 | 31.3 | 7.1 |
| 0 5 4 | 1.9912 | 45.52 | 2 | 349.4 | 15.4 | 49.1 | 17.4 |
| −1 4 4 | 1.9909 | 45.53 | 2 | 159.2 | 3.2 | 30.2 | 6.6 |
| 0 3 7 | 1.9609 | 46.26 | 2 | 203.2 | 5.0 | 32.7 | 7.5 |
| 1 4 −4 | 1.9582 | 46.33 | 2 | 334.4 | 13.6 | 51.9 | 18.8 |
| 0 4 6 | 1.9559 | 46.39 | 2 | 220.9 | 5.9 | 31.7 | 7.0 |
| 1 −4 4 | 1.9559 | 46.39 | 2 | 349.3 | 14.8 | 54.2 | 20.5 |
| 0 1 8 | 1.9543 | 46.43 | 2 | 284.1 | 9.8 | 42.3 | 12.5 |
| 0 1 −8 | 1.9375 | 46.85 | 2 | 302.3 | 10.8 | 46.2 | 14.6 |
| 1 5 −1 | 1.9343 | 46.94 | 2 | 270.5 | 8.6 | 39.1 | 10.4 |
| 1 −5 1 | 1.9315 | 47.01 | 2 | 274.5 | 8.9 | 39.7 | 10.7 |
| 0 3 −7 | 1.9173 | 47.38 | 2 | 221.1 | 5.6 | 37.8 | 9.6 |
| 2 0 0 | 1.9116 | 47.53 | 2 | 694.9 | 55.3 | 122.3 | 100.0 |
| 1 5 2 | 1.9069 | 47.65 | 2 | 226.1 | 5.8 | 38.8 | 10.0 |
| 0 4 −6 | 1.9067 | 47.66 | 2 | 250.2 | 7.1 | 35.2 | 8.2 |
| −1 5 2 | 1.9042 | 47.72 | 2 | 213.7 | 5.2 | 37.1 | 9.2 |
| −1 3 6 | 1.8983 | 47.88 | 2 | 161.9 | 3.0 | 30.3 | 6.1 |
| 0 6 0 | 1.8929 | 48.03 | 2 | 320.9 | 11.5 | 43.5 | 12.4 |
| 0 2 8 | 1.8804 | 48.37 | 2 | 244.3 | 6.6 | 42.8 | 11.9 |
| 1 2 7 | 1.8520 | 49.16 | 2 | 182.2 | 3.5 | 32.9 | 6.8 |
| −1 2 7 | 1.8510 | 49.18 | 2 | 179.4 | 3.4 | 32.3 | 6.6 |
| 0 2 −8 | 1.8508 | 49.19 | 2 | 236.8 | 5.9 | 43.6 | 12.0 |
| 1 4 −5 | 1.8319 | 49.73 | 2 | 263.2 | 7.2 | 40.7 | 10.3 |
| 1 −4 5 | 1.8300 | 49.79 | 2 | 258.6 | 6.9 | 40.0 | 9.9 |
| 0 6 −3 | 1.7670 | 51.69 | 2 | 219.2 | 4.6 | 35.3 | 7.2 |
| 1 1 8 | 1.7403 | 52.54 | 2 | 260.4 | 6.2 | 30.7 | 5.3 |
| 2 0 −4 | 1.7207 | 53.19 | 2 | 308.9 | 8.5 | 43.5 | 10.5 |
| 2 0 4 | 1.7207 | 53.19 | 2 | 276.8 | 6.8 | 38.9 | 8.4 |
| 0 6 −4 | 1.6903 | 54.22 | 2 | 226.4 | 4.4 | 37.2 | 7.4 |
| 1 6 −1 | 1.6837 | 54.45 | 2 | 185.6 | 2.9 | 35.9 | 6.9 |
| 1 −6 1 | 1.6815 | 54.53 | 2 | 177.3 | 2.6 | 34.5 | 6.3 |
| 2 3 2 | 1.6730 | 54.83 | 2 | 340.7 | 9.6 | 44.5 | 10.5 |
| −2 3 2 | 1.6708 | 54.91 | 2 | 371.8 | 11.4 | 49.3 | 12.8 |
| 1 6 2 | 1.6675 | 55.03 | 2 | 227.5 | 4.2 | 42.5 | 9.5 |
| −1 6 2 | 1.6653 | 55.10 | 2 | 241.1 | 4.8 | 44.7 | 10.4 |
| 2 3 −2 | 1.6650 | 55.11 | 2 | 378.6 | 11.7 | 53.6 | 15.1 |
| 2 −3 2 | 1.6629 | 55.19 | 2 | 366.6 | 11.0 | 52.0 | 14.1 |
| 0 6 5 | 1.6425 | 55.94 | 2 | 265.2 | 5.6 | 45.9 | 10.8 |
| 0 7 2 | 1.5974 | 57.66 | 2 | 203.7 | 3.1 | 38.2 | 7.1 |
| 1 0 −9 | 1.5954 | 57.74 | 2 | 162.5 | 1.9 | 37.4 | 6.8 |
| 1 0 9 | 1.5954 | 57.74 | 2 | 146.0 | 1.6 | 35.2 | 6.0 |
| 0 7 −2 | 1.5814 | 58.30 | 2 | 239.3 | 4.1 | 45.9 | 10.1 |
| 0 1 10 | 1.5704 | 58.75 | 2 | 280.2 | 5.6 | 50.5 | 12.1 |
| 2 3 −4 | 1.5608 | 59.14 | 2 | 173.6 | 2.1 | 36.1 | 6.1 |
| 0 1 −10 | 1.5595 | 59.20 | 2 | 281.0 | 5.5 | 50.4 | 11.9 |
| 2 4 −2 | 1.5516 | 59.53 | 2 | 175.1 | 2.1 | 37.0 | 6.4 |
| 2 −4 2 | 1.5493 | 59.63 | 2 | 204.6 | 2.9 | 41.3 | 7.9 |
| 0 7 −3 | 1.5396 | 60.04 | 2 | 208.0 | 2.9 | 38.5 | 6.8 |
| 0 5 8 | 1.5096 | 61.36 | 2 | 249.4 | 4.0 | 40.6 | 7.3 |
| 2 2 6 | 1.4988 | 61.85 | 2 | 310.2 | 6.1 | 49.7 | 10.8 |
| −2 2 6 | 1.4978 | 61.90 | 2 | 315.7 | 6.3 | 50.9 | 11.4 |
| 2 2 −6 | 1.4874 | 62.38 | 2 | 306.0 | 5.8 | 49.9 | 10.8 |
| 2 −2 6 | 1.4864 | 62.43 | 2 | 288.0 | 5.1 | 47.7 | 9.8 |
| 1 2 −10 | 1.4064 | 66.42 | 2 | 236.2 | 3.0 | 42.9 | 7.3 |
| 1 −2 10 | 1.4060 | 66.44 | 2 | 242.8 | 3.2 | 43.7 | 7.6 |
| 2 5 4 | 1.3800 | 67.86 | 2 | 278.8 | 4.0 | 45.6 | 8.0 |
| −2 5 4 | 1.3780 | 67.97 | 2 | 264.7 | 3.6 | 42.6 | 7.0 |
| 1 3 10 | 1.3736 | 68.22 | 2 | 242.7 | 3.0 | 41.3 | 6.5 |
| 1 −5 8 | 1.3731 | 68.25 | 2 | 231.4 | 2.7 | 39.7 | 6.0 |
| −1 3 10 | 1.3730 | 68.25 | 2 | 233.8 | 2.8 | 40.3 | 6.2 |
| −2 1 8 | 1.3663 | 68.63 | 2 | 240.9 | 2.9 | 41.4 | 6.5 |
| 2 1 −8 | 1.3609 | 68.94 | 2 | 248.1 | 3.1 | 43.9 | 7.3 |
| 2 −1 8 | 1.3605 | 68.97 | 2 | 233.7 | 2.7 | 41.4 | 6.4 |
| 2 −6 0 | 1.3439 | 69.94 | 2 | 264.6 | 3.4 | 41.2 | 6.3 |

### Limits

As a test, six supercells were drawn from the harmonic phonons' own distribution of displacements, with zero-point motion. This is the rms force that the harmonic constants miss in them, as a share of the whole, at the first of 100, 300 and 600 K where it passes 40%. The test's supercell is smaller than the phonons', and has harmonic constants of its own. A large share need not shift an element's mean frequency much.

| T (K) | All atoms of S16 | S | Sn | Gd | Tl |
| --- | --- | --- | --- | --- | --- |
| 300 | 24% | 23% | 25% | 21% | 41% |

Texture, absorption, anomalous scattering and diffuse scattering are left out. The peaks' angles have no error bar, since the learned potential's relaxed structure is too far from DFT's for their lines to be compared. The neutron pattern is the nuclei's alone, with no magnetic lines. Neutrons are strongly absorbed by natural Gd, and that absorption is left out. For these phonons DFT's structure of S16 was relaxed afresh in the learned potential, which changed it by −1.6% in volume and up to 1.72 Å in an atom's place. Only the thermal motion and expansion come from the result, which can differ from the search's structure too. For Tl in S16 41% of the rms force isn't harmonic at 300 K, so that element's motion is rough from there. No separate long-range electric term is added to the phonons, so the splitting of longitudinal from transverse optical modes is missing at Γ and rough near it.

Relaxed in the learned potential, S16 has the same structure as S1 and S2, with no atom over 0.01 Å from its counterpart. So the thermal motion and expansion here are that one structure's, and can't tell those polymorphs apart.

## Optical properties of GdTlSnS4 in polymorph S16

It is one ordered structure, in space group P1.

#### Set-up

The cell has 28 atoms, and these vectors in Å, which fix the axes x, y and z and all fractional coordinates: a₁ = (3.8097, 0.0010, -0.0022); a₂ = (0.0162, 11.3168, -0.0127); a₃ = (0.0097, 0.4197, 15.7310). The ground state is that of r²SCAN+rVV10 in VASP, at 600 eV on a 5×2×1 mesh, with 284 valence electrons. A Hubbard U − J of 4.9 eV on the f shell of Gd is added, as calculated in VASP for this composition, from linear response, and the structure is kept as it was relaxed, without a U and with the relaxation's own spins. The spins are in the lowest collinear order that was found for a cell of 28 atoms, with opposed sublattices.

```
       N       E                     dE             d eps       ncg     rms          rms(c)
DAV:   1     0.456012237080E+04    0.45601E+04   -0.11414E+05  7772   0.711E+03
DAV:   2     0.139773425812E+04   -0.31624E+04   -0.27993E+04  7512   0.191E+03
DAV:   3    -0.166369371971E+02   -0.14144E+04   -0.13056E+04  7740   0.623E+02
DAV:   4    -0.529351839915E+03   -0.51271E+03   -0.48154E+03  8416   0.409E+02
DAV:   5    -0.637727834733E+03   -0.10838E+03   -0.10593E+03  8336   0.260E+02
DAV:   6    -0.661833991182E+03   -0.24106E+02   -0.23779E+02  8640   0.118E+02    0.446E+02
DAV:   7    -0.617025299189E+03    0.44809E+02   -0.10015E+02  7464   0.136E+02    0.163E+02
DAV:   8    -0.623450197060E+03   -0.64249E+01   -0.37523E+01  8624   0.428E+01    0.136E+02
DAV:   9    -0.623114999231E+03    0.33520E+00   -0.19635E+01  8624   0.375E+01    0.110E+02
DAV:  10    -0.625152116867E+03   -0.20371E+01   -0.64256E+00  8400   0.227E+01    0.579E+01
DAV:  11    -0.625334635636E+03   -0.18252E+00   -0.16632E+00  8640   0.982E+00    0.382E+01
DAV:  12    -0.625377319012E+03   -0.42683E-01   -0.65816E-01  8488   0.752E+00    0.240E+01
DAV:  13    -0.625391617537E+03   -0.14299E-01   -0.44912E-01  8640   0.437E+00    0.124E+01
DAV:  14    -0.625415447046E+03   -0.23830E-01   -0.25036E-01  8640   0.318E+00    0.385E+00
DAV:  15    -0.625427660774E+03   -0.12214E-01   -0.15098E-01  8640   0.258E+00    0.235E+00
DAV:  16    -0.625437655285E+03   -0.99945E-02   -0.10523E-01  8640   0.202E+00    0.607E-01
DAV:  17    -0.625444775949E+03   -0.71207E-02   -0.74331E-02  8640   0.179E+00    0.863E-01
DAV:  18    -0.625449949976E+03   -0.51740E-02   -0.53411E-02  8640   0.143E+00    0.704E-01
DAV:  19    -0.625453751665E+03   -0.38017E-02   -0.38269E-02  8640   0.124E+00    0.404E-01
DAV:  20    -0.625456564498E+03   -0.28128E-02   -0.28233E-02  8640   0.103E+00    0.322E-01
DAV:  21    -0.625458618166E+03   -0.20537E-02   -0.20566E-02  8640   0.907E-01    0.106E-01
DAV:  22    -0.625460132708E+03   -0.15145E-02   -0.15173E-02  8640   0.764E-01    0.758E-02
DAV:  23    -0.625461244975E+03   -0.11123E-02   -0.11159E-02  8640   0.662E-01    0.974E-02
DAV:  24    -0.625462077062E+03   -0.83209E-03   -0.83300E-03  8640   0.555E-01    0.123E-01
DAV:  25    -0.625462690701E+03   -0.61364E-03   -0.61844E-03  8640   0.484E-01    0.120E-01
DAV:  26    -0.625463146162E+03   -0.45546E-03   -0.46348E-03  8640   0.413E-01    0.105E-01
DAV:  27    -0.625463491465E+03   -0.34530E-03   -0.34425E-03  8640   0.356E-01    0.700E-02
DAV:  28    -0.625463747932E+03   -0.25647E-03   -0.25854E-03  8568   0.302E-01    0.635E-02
DAV:  29    -0.625463938374E+03   -0.19044E-03   -0.19269E-03  8400   0.259E-01    0.527E-02
DAV:  30    -0.625464081270E+03   -0.14290E-03   -0.14448E-03  8256   0.225E-01    0.378E-02
DAV:  31    -0.625464187933E+03   -0.10666E-03   -0.10800E-03  7920   0.195E-01    0.287E-02
DAV:  32    -0.625464267049E+03   -0.79116E-04   -0.80350E-04  7080   0.167E-01    0.229E-02
DAV:  33    -0.625464326403E+03   -0.59355E-04   -0.59955E-04  6528   0.139E-01    0.202E-02
DAV:  34    -0.625464370557E+03   -0.44154E-04   -0.44238E-04  5832   0.122E-01    0.219E-02
DAV:  35    -0.625464404381E+03   -0.33823E-04   -0.33371E-04  5496   0.999E-02    0.252E-02
DAV:  36    -0.625464430184E+03   -0.25803E-04   -0.25114E-04  5208   0.911E-02    0.314E-02
DAV:  37    -0.625464449232E+03   -0.19048E-04   -0.18877E-04  4920   0.752E-02    0.338E-02
DAV:  38    -0.625464462765E+03   -0.13533E-04   -0.13718E-04  4224   0.701E-02    0.332E-02
DAV:  39    -0.625464473069E+03   -0.10304E-04   -0.10376E-04  4080   0.572E-02    0.341E-02
DAV:  40    -0.625464480748E+03   -0.76793E-05   -0.77571E-05  3816   0.556E-02
   1 F= -.62546448E+03 E0= -.62546448E+03  d E =-.223732E-73  mag=     0.0000
```

Its density was then held while many empty bands were found on other meshes. ε₂ is the sum of the squared dipoles of all the vertical transitions at each energy, broadened by Gaussians of 0.1 eV, since tetrahedra need too much memory in so large a cell. This treats electrons and holes as independent, so it has no excitons, no local fields and no transitions that need a phonon. These are the optical run's main settings.

```
ENCUT = 600
NBANDS = 338
ISMEAR = 0
SIGMA = 0.1
ISPIN = 2
LDAU = True
LDAUL = -1 -1 3 -1
LDAUU = 0.0 0.0 4.9 0.0
METAGGA = R2SCAN
LUSE_VDW = True
BPARAM = 11.95
CPARAM = 0.0093
ICHARG = 11
LOPTICS = True
OMEGAMAX = 120
NEDOS = 12001
CSHIFT = 1e-06
```

#### Convergence

Both meshes are moved off Γ by half a step, along each axis that has more than one point. A point that lies right on a light band's edge gives that edge too much weight, and here the edge is at Γ.

On the 4×1×1 mesh VASP's real part begins with the static tensor:

```
  frequency dependent      REAL DIELECTRIC FUNCTION (independent particle, no local field effects) density-density
     E(ev)        X           Y           Z
    0.000000    7.284304    8.717008    7.954887
```

On the 6×2×2 mesh VASP's real part begins with the static tensor:

```
  frequency dependent      REAL DIELECTRIC FUNCTION (independent particle, no local field effects) density-density
     E(ev)        X           Y           Z
    0.000000    7.632390    8.499003    8.023585
```

| Mesh | Distinct points | Bands | Complete to (eV) | Least direct gap (eV) | ε₁(0) along x | Along y | Along z | Mean |
| --- | --- | --- | --- | --- | --- | --- | --- | --- |
| 4×1×1 | 2 | 344 | 20.93 | 1.790 | 7.283 | 8.715 | 7.953 | 7.983 |
| 6×2×2 | 12 | 352 | 21.58 | 1.594 | 7.630 | 8.496 | 8.021 | 8.049 |

A run is complete up to its top band's lowest level, measured from the valence top. VASP rounds the number of bands up to suit its processors, so two meshes can have unlike numbers. The finer mesh is the one used from here on. As a check, the static limit was also summed directly from the dipoles at the mesh's points, as ε = 1 + (8π e²/V) Σ w r²/ΔE, where r² is the squared dipole as a mean over x, y and z, with e² = 14.400 eV Å, V = 678.24 Å³ and w each point's weight with its spins. That gives 8.050, against 8.052 from VASP. Up to 18 eV, where both runs are complete, this sum is 7.845 on the coarser mesh and 7.907 on the finer. The table shows how this sum and the oscillator strengths build up with the transitions' energy.

| Up to (eV) | ε₁(0) so far | Electrons' worth of strength |
| --- | --- | --- |
| 2 | 1.098 | 0.17 |
| 3 | 1.920 | 2.80 |
| 4 | 3.074 | 9.89 |
| 5 | 4.377 | 23.05 |
| 6 | 5.570 | 40.64 |
| 7 | 6.401 | 57.77 |
| 8 | 6.887 | 71.06 |
| 9 | 7.178 | 81.33 |
| 10 | 7.367 | 89.70 |
| 12 | 7.634 | 105.31 |
| 14 | 7.782 | 117.47 |
| 16 | 7.862 | 126.18 |
| 18 | 7.907 | 132.53 |
| 20 | 7.929 | 136.37 |
| 22 | 7.941 | 139.02 |
| 24 | 7.952 | 141.94 |
| 26 | 7.974 | 148.53 |
| 28 | 8.006 | 160.26 |
| 30 | 8.024 | 167.59 |
| all | 8.050 | 182.27 |

A complete set of bands would give about the cell's 284 electrons, so 102 are missing, all in transitions above 21.58 eV. One electron's strength at the energy ΔE adds (4π e² ħ²/mV)/ΔE² = 2.03 eV²/ΔE² to the static permittivity. So the permittivity here is too low, by at most 102 × 2.03/21.58² = 0.44, and by less as far as those transitions lie higher.

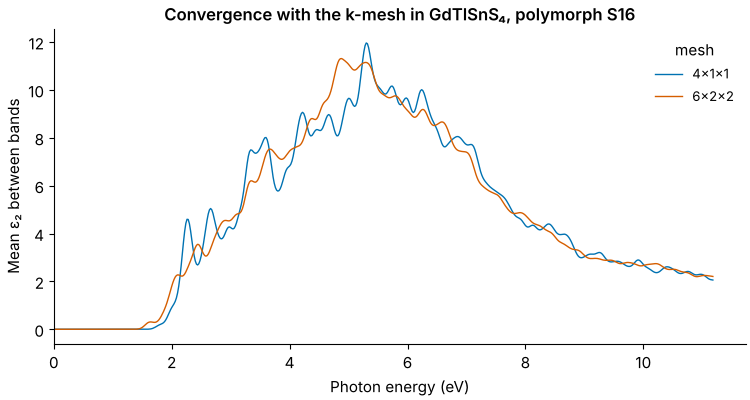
The mean ε₂ of transitions between bands on each k-mesh, as calculated, with no shift and no further smoothing.

#### The gap

The band edges were sought on the finer mesh and in a further run at the held density, at Γ and at the points where the band edges lay without a U. These are VASP's levels in eV round the gap, where the edges and the least direct gap lie.

```
 spin component 2
 k-point     2 :       0.0000    0.0000    0.0000
  band No.  band energies     occupation
    141       3.8065      1.00000
    142       4.0098      1.00000
    143       5.2176      0.00000
    144       5.5994      0.00000
 spin component 1
 k-point     2 :       0.0000    0.0000    0.0000
  band No.  band energies     occupation
    141       3.8017      1.00000
    142       3.9900      1.00000
    143       5.1863      0.00000
    144       5.5460      0.00000
```

So r²SCAN+rVV10+U has the valence top at Γ, spin 2 and the conduction bottom at Γ, spin 1, and its gap is 5.1863 − 4.0098 = 1.176 eV. The least direct gap is 1.196 eV, at Γ, spin 1.

A semilocal functional tends to make gaps too narrow, so the levels were calculated again in the hybrid HSE06, with no U. A gap needs fewer k-points than a spectrum does. It was run at 500 eV on a 4×2×1 mesh, with the points where the band edges lay without a U added at no weight where the mesh lacks them. r²SCAN+U was run first with the same settings and no rVV10, to give the starting orbitals and a gap to compare with.

```
 spin component 1
 k-point     1 :       0.0000    0.0000    0.0000
  band No.  band energies     occupation
    141       3.8191      1.00000
    142       4.0056      1.00000
    143       5.2237      0.00000
    144       5.5782      0.00000
 k-point     2 :       0.2500    0.0000    0.0000
  band No.  band energies     occupation
    141       3.7042      1.00000
    142       3.8236      1.00000
    143       6.1239      0.00000
    144       6.4112      0.00000
 k-point     3 :       0.5000    0.0000    0.0000
  band No.  band energies     occupation
    141       3.5298      1.00000
    142       3.5739      1.00000
    143       5.3723      0.00000
    144       5.5267      0.00000
 k-point     4 :       0.0000    0.5000    0.0000
  band No.  band energies     occupation
    141       3.7677      1.00000
    142       3.9859      1.00000
    143       5.4368      0.00000
    144       5.7464      0.00000
 k-point     5 :       0.2500    0.5000    0.0000
  band No.  band energies     occupation
    141       3.7498      1.00000
    142       3.7796      1.00000
    143       6.2324      0.00000
    144       6.2567      0.00000
 k-point     6 :       0.5000    0.5000    0.0000
  band No.  band energies     occupation
    141       3.4684      1.00000
    142       3.5118      1.00000
    143       5.3847      0.00000
    144       5.7285      0.00000
 spin component 2
 k-point     1 :       0.0000    0.0000    0.0000
  band No.  band energies     occupation
    141       3.8240      1.00000
    142       4.0255      1.00000
    143       5.2550      0.00000
    144       5.6320      0.00000
 k-point     2 :       0.2500    0.0000    0.0000
  band No.  band energies     occupation
    141       3.7044      1.00000
    142       3.8228      1.00000
    143       6.0984      0.00000
    144       6.4267      0.00000
 k-point     3 :       0.5000    0.0000    0.0000
  band No.  band energies     occupation
    141       3.5213      1.00000
    142       3.5996      1.00000
    143       5.3783      0.00000
    144       5.5237      0.00000
 k-point     4 :       0.0000    0.5000    0.0000
  band No.  band energies     occupation
    141       3.7590      1.00000
    142       3.9774      1.00000
    143       5.4342      0.00000
    144       5.7302      0.00000
 k-point     5 :       0.2500    0.5000    0.0000
  band No.  band energies     occupation
    141       3.7644      1.00000
    142       3.7950      1.00000
    143       6.2227      0.00000
    144       6.2432      0.00000
 k-point     6 :       0.5000    0.5000    0.0000
  band No.  band energies     occupation
    141       3.4640      1.00000
    142       3.5192      1.00000
    143       5.3910      0.00000
    144       5.7293      0.00000
```

Its gap is 5.2237 − 4.0255 = 1.198 eV, and its least direct gap among these few points 1.218 eV. The hybrid then took these settings and cycles.

```
ENCUT = 500
NBANDS = 160
ISPIN = 2
GGA = PE
LHFCALC = True
HFSCREEN = 0.20787
PRECFOCK = Fast
```

```
       N       E                     dE             d eps       ncg     rms          rms(c)
DAV:   1    -0.236207079480E+03   -0.23621E+03   -0.87010E+00  5888   0.164E+01    0.837E+01
DAV:   2    -0.236330204478E+03   -0.12312E+00   -0.10062E+00  7600   0.835E+00    0.630E+01
DAV:   3    -0.236342240173E+03   -0.12036E-01   -0.13477E-01  7400   0.339E+00    0.446E+01
DAV:   4    -0.236344857115E+03   -0.26169E-02   -0.43492E-02  6120   0.170E+00    0.330E+01
DAV:   5    -0.236345684346E+03   -0.82723E-03   -0.19381E-02  4664   0.103E+00    0.246E+01
DAV:   6    -0.236346147600E+03   -0.46325E-03   -0.11815E-02  3552   0.772E-01    0.183E+01
DAV:   7    -0.236346541537E+03   -0.39394E-03   -0.81927E-03  3032   0.618E-01    0.137E+01
DAV:   8    -0.236346902362E+03   -0.36083E-03   -0.62283E-03  2944   0.596E-01    0.103E+01
DAV:   9    -0.236347235577E+03   -0.33322E-03   -0.49477E-03  2944   0.547E-01    0.770E+00
DAV:  10    -0.236347534521E+03   -0.29894E-03   -0.38930E-03  2880   0.555E-01    0.577E+00
DAV:  11    -0.236347799345E+03   -0.26482E-03   -0.31790E-03  2856   0.495E-01    0.431E+00
DAV:  12    -0.236348027438E+03   -0.22809E-03   -0.25570E-03  2816   0.513E-01
   1 F= -.23634803E+03 E0= -.23634803E+03  d E =-.147986E-51  mag=    -0.0000
```

These are its levels at every point that was run.

```
 spin component 1
 k-point     1 :       0.0000    0.0000    0.0000
  band No.  band energies     occupation
    141       3.5000      1.00000
    142       3.7177      1.00000
    143       5.3878      0.00000
    144       5.7488      0.00000
 k-point     2 :       0.2500    0.0000    0.0000
  band No.  band energies     occupation
    141       3.3847      1.00000
    142       3.5085      1.00000
    143       6.3323      0.00000
    144       6.6444      0.00000
 k-point     3 :       0.5000    0.0000    0.0000
  band No.  band energies     occupation
    141       3.2231      1.00000
    142       3.2385      1.00000
    143       5.4762      0.00000
    144       5.7147      0.00000
 k-point     4 :       0.0000    0.5000    0.0000
  band No.  band energies     occupation
    141       3.4516      1.00000
    142       3.7097      1.00000
    143       5.6193      0.00000
    144       5.9270      0.00000
 k-point     5 :       0.2500    0.5000    0.0000
  band No.  band energies     occupation
    141       3.4198      1.00000
    142       3.4451      1.00000
    143       6.4465      0.00000
    144       6.4737      0.00000
 k-point     6 :       0.5000    0.5000    0.0000
  band No.  band energies     occupation
    141       3.1529      1.00000
    142       3.1730      1.00000
    143       5.4886      0.00000
    144       5.8667      0.00000
 spin component 2
 k-point     1 :       0.0000    0.0000    0.0000
  band No.  band energies     occupation
    141       3.5197      1.00000
    142       3.7445      1.00000
    143       5.4175      0.00000
    144       5.7972      0.00000
 k-point     2 :       0.2500    0.0000    0.0000
  band No.  band energies     occupation
    141       3.3871      1.00000
    142       3.5065      1.00000
    143       6.3030      0.00000
    144       6.6652      0.00000
 k-point     3 :       0.5000    0.0000    0.0000
  band No.  band energies     occupation
    141       3.2126      1.00000
    142       3.2620      1.00000
    143       5.4808      0.00000
    144       5.7110      0.00000
 k-point     4 :       0.0000    0.5000    0.0000
  band No.  band energies     occupation
    141       3.4441      1.00000
    142       3.7071      1.00000
    143       5.6143      0.00000
    144       5.9120      0.00000
 k-point     5 :       0.2500    0.5000    0.0000
  band No.  band energies     occupation
    141       3.4358      1.00000
    142       3.4620      1.00000
    143       6.4318      0.00000
    144       6.4603      0.00000
 k-point     6 :       0.5000    0.5000    0.0000
  band No.  band energies     occupation
    141       3.1522      1.00000
    142       3.1801      1.00000
    143       5.4933      0.00000
    144       5.8692      0.00000
```

The valence top lies at Γ in spin 2 and the conduction bottom at Γ in spin 1, so the gap is 5.3878 − 3.7445 = 1.643 eV. Among these points the least direct gap is 1.670 eV, at Γ. At the same settings the hybrid thus changes the gap by +0.445 eV. Those settings, with no rVV10, a lower cutoff and fewer points, take the gap from r²SCAN+rVV10+U's 1.176 to 1.198 eV, which no error bar here covers. Against the gap of the spectrum's own bands, HSE06's lies 1.6433 − 1.1765 = 0.4668 eV higher. Moving all their empty levels up by that puts their least direct gap at 1.196 + 0.467 = 1.66 eV.

These are the gaps within each spin, from the levels of those two runs.

| Spin | r²SCAN+U (eV) | HSE06 (eV) | Change |
| --- | --- | --- | --- |
| 1 | 1.218 | 1.670 | +0.452 |
| 2 | 1.229 | 1.673 | +0.444 |

For an error bar both were run again on a 3×1×1 mesh. First r²SCAN+U, then HSE06:

```
 spin component 2
 k-point     1 :       0.0000    0.0000    0.0000
  band No.  band energies     occupation
    141       3.8284      1.00000
    142       4.0280      1.00000
    143       5.2631      0.00000
    144       5.6398      0.00000
 spin component 1
 k-point     1 :       0.0000    0.0000    0.0000
  band No.  band energies     occupation
    141       3.8268      1.00000
    142       4.0053      1.00000
    143       5.2319      0.00000
    144       5.5864      0.00000
```

```
 spin component 2
 k-point     1 :       0.0000    0.0000    0.0000
  band No.  band energies     occupation
    141       3.5256      1.00000
    142       3.7457      1.00000
    143       5.4375      0.00000
    144       5.8150      0.00000
 spin component 1
 k-point     1 :       0.0000    0.0000    0.0000
  band No.  band energies     occupation
    141       3.5085      1.00000
    142       3.7169      1.00000
    143       5.4078      0.00000
    144       5.7669      0.00000
```

Here the gaps are 5.2319 − 4.0280 = 1.204 eV and 5.4078 − 3.7457 = 1.662 eV, so the hybrid's change is +0.458 eV. HSE06's gaps on the two meshes differ by |1.6433 − 1.6621| = 0.0188 eV.

Heavy atoms' orbitals make up part of the band edges, so r²SCAN+U was also run with spinors and spin–orbit coupling, self-consistently on a 3×1×1 mesh with the points where the band edges lay without a U added, and with the spins along z. Without the coupling it gave edges that are already printed above. These are the edges with it, where each level holds one electron.

```
 k-point     1 :       0.0000    0.0000    0.0000
  band No.  band energies     occupation
    281       3.8140      1.00000
    282       3.8183      1.00000
    283       3.9969      1.00000
    284       4.0182      1.00000
    285       5.2156      0.00000
    286       5.2479      0.00000
    287       5.5666      0.00000
    288       5.6212      0.00000
```

The gap goes from 5.2319 − 4.0280 = 1.204 eV to 5.2156 − 4.0182 = 1.197 eV, a change of -0.006 eV. Added to HSE06's gap, that gives 1.64 eV. The spectrum below leaves the coupling out.

#### Which transitions are allowed

A transition's oscillator strength along an axis is f = ΔE |r|² / (ħ²/2m), with r the dipole between its two states, read from VASP's file WAVEDER. It is added up over degenerate levels, for one spin. ħ²/2m is 3.810 eV Å². Here and below, physical constants are CODATA's. V1 is the highest filled band and C1 the lowest empty one. Here a transition counts as allowed if f reaches 0.05 along some axis, as forbidden if it stays under 0.001, and as weak in between. These are the lowest at the points of the further run, among those from at most the 11 highest filled bands to at most the 7 lowest empty ones, with r²SCAN+rVV10+U's own energies.

At (0.083, 0.25, 0.25):

| ΔE (eV) | Spin | From | To | r² along x, y, z (Å²) | f along x | f along y | f along z | Kind |
| --- | --- | --- | --- | --- | --- | --- | --- | --- |
| 1.594 | 2 | V1 (S p 62% and Tl s 25%) | C1 (Sn s 34%, S p 31% and S s 11%) | 0.0128, 0.3044, 0.0233 | 0.0053 | 0.1273 | 0.0098 | allowed |
| 1.595 | 1 | V1 (S p 60% and Tl s 27%) | C1 (Sn s 34%, S p 30% and S s 11%) | 0.0173, 0.2597, 0.0286 | 0.0072 | 0.1087 | 0.0120 | allowed |
| 1.778 | 1 | V2 (S p 69% and Tl s 17%) | C1 (Sn s 34%, S p 30% and S s 11%) | 0.0197, 0.0193, 0.1271 | 0.0092 | 0.0090 | 0.0593 | allowed |
| 1.799 | 2 | V2 (S p 68% and Tl s 18%) | C1 (Sn s 34%, S p 31% and S s 11%) | 0.0234, 0.0187, 0.1189 | 0.0110 | 0.0088 | 0.0562 | allowed |
| 1.830 | 1 | V1 (S p 60% and Tl s 27%) | C2 (Sn s 35%, S p 30% and Gd d 16%) | 0.0207, 0.0204, 0.0643 | 0.0099 | 0.0098 | 0.0309 | weak |
| 1.853 | 2 | V1 (S p 62% and Tl s 25%) | C2 (Sn s 37%, S p 33% and Gd d 11%) | 0.0225, 0.0176, 0.0273 | 0.0109 | 0.0086 | 0.0133 | weak |
| 1.890 | 1 | V3 (S p 71% and Tl s 14%) | C1 (Sn s 34%, S p 30% and S s 11%) | 0.0027, 0.3445, 0.0104 | 0.0014 | 0.1709 | 0.0052 | allowed |
| 1.905 | 2 | V3 (S p 70% and Tl s 15%) | C1 (Sn s 34%, S p 31% and S s 11%) | 0.0009, 0.3787, 0.0190 | 0.0005 | 0.1894 | 0.0095 | allowed |
| 1.976 | 1 | V4 (S p 78%) | C1 (Sn s 34%, S p 30% and S s 11%) | 0.0742, 0.2397, 0.1769 | 0.0385 | 0.1243 | 0.0917 | allowed |
| 1.986 | 2 | V1 (S p 62% and Tl s 25%) | C3 (Sn s 35%, S p 33% and Gd d 11%) | 0.0261, 0.0575, 0.0974 | 0.0136 | 0.0300 | 0.0508 | allowed |
| 1.991 | 2 | V4 (S p 78%) | C1 (Sn s 34%, S p 31% and S s 11%) | 0.0585, 0.1851, 0.2723 | 0.0306 | 0.0967 | 0.1423 | allowed |
| 1.999 | 1 | V1 (S p 60% and Tl s 27%) | C3 (Sn s 35% and S p 33%) | 0.0151, 0.1047, 0.0955 | 0.0079 | 0.0549 | 0.0501 | allowed |

At Γ:

| ΔE (eV) | Spin | From | To | r² along x, y, z (Å²) | f along x | f along y | f along z | Kind |
| --- | --- | --- | --- | --- | --- | --- | --- | --- |
| 1.196 | 1 | V1 (S p 57% and Tl s 28%) | C1 (Sn s 36%, S p 26% and S s 11%) | 0.0001, 0.0083, 0.0671 | 0.0000 | 0.0026 | 0.0211 | weak |
| 1.208 | 2 | V1 (S p 60% and Tl s 26%) | C1 (Sn s 37%, S p 26% and S s 11%) | 0.0001, 0.0348, 0.1001 | 0.0000 | 0.0110 | 0.0317 | weak |
| 1.385 | 1 | V2 (S p 67% and Tl s 16%) | C1 (Sn s 36%, S p 26% and S s 11%) | 0.0002, 0.0073, 0.0003 | 0.0001 | 0.0027 | 0.0001 | weak |
| 1.411 | 2 | V2 (S p 63% and Tl s 19%) | C1 (Sn s 37%, S p 26% and S s 11%) | 0.0002, 0.0002, 0.0038 | 0.0001 | 0.0001 | 0.0014 | weak |
| 1.493 | 1 | V3 (S p 89%) | C1 (Sn s 36%, S p 26% and S s 11%) | 0.0676, 0.0000, 0.0000 | 0.0265 | 0.0000 | 0.0000 | weak |
| 1.506 | 1 | V4 (S p 83%) | C1 (Sn s 36%, S p 26% and S s 11%) | 0.1553, 0.0239, 0.0080 | 0.0614 | 0.0094 | 0.0032 | allowed |
| 1.517 | 1 | V5 (S p 62% and Tl s 23%) | C1 (Sn s 36%, S p 26% and S s 11%) | 0.0134, 0.1321, 0.0352 | 0.0053 | 0.0526 | 0.0140 | allowed |
| 1.523 | 2 | V3 (S p 89%) | C1 (Sn s 37%, S p 26% and S s 11%) | 0.0590, 0.0000, 0.0000 | 0.0236 | 0.0000 | 0.0000 | weak |
| 1.536 | 2 | V4 (S p 82%) | C1 (Sn s 37%, S p 26% and S s 11%) | 0.1570, 0.0146, 0.0083 | 0.0633 | 0.0059 | 0.0033 | allowed |
| 1.545 | 2 | V5 (S p 63% and Tl s 22%) | C1 (Sn s 37%, S p 26% and S s 11%) | 0.0167, 0.0503, 0.0246 | 0.0068 | 0.0204 | 0.0100 | weak |
| 1.556 | 1 | V1 (S p 57% and Tl s 28%) | C2 (Sn s 35%, S p 27% and Gd d 15%) | 0.0000, 0.1522, 0.1850 | 0.0000 | 0.0622 | 0.0755 | allowed |
| 1.590 | 2 | V1 (S p 60% and Tl s 26%) | C2 (Sn s 36%, S p 29% and Gd d 11%) | 0.0000, 0.0908, 0.2231 | 0.0000 | 0.0379 | 0.0931 | allowed |

The lowest transition, at Γ, goes from S p 57% and Tl s 28% to Sn s 36%, S p 26% and S s 11%. It is weak, with f = 0.021 along z. The lowest allowed one at the points listed lies 0.310 eV higher, at Γ.

#### The spectrum

These are rows of VASP's imaginary part, every 0.1 eV and then every 0.5, on the 6×2×2 mesh, from just under the gap, before any shift.

```
  frequency dependent IMAGINARY DIELECTRIC FUNCTION (independent particle, no local field effects) density-density
     E(ev)      X         Y         Z
    0.900000    0.000000    0.000000    0.000000
    1.000000    0.000000    0.000000    0.000000
    1.100000    0.000000    0.000000    0.000000
    1.200000    0.000000    0.000000    0.000000
    1.300000    0.000004    0.000067    0.000007
    1.400000    0.000539    0.009688    0.001024
    1.500000    0.011709    0.203440    0.022900
    1.600000    0.043334    0.684540    0.103566
    1.700000    0.063614    0.530989    0.268232
    1.800000    0.193912    0.531778    0.646161
    1.900000    0.416257    1.396747    1.140670
    2.000000    0.816369    2.622622    1.972235
    2.100000    1.119428    3.752574    1.899041
    2.200000    1.352437    3.366526    2.070566
    2.300000    2.213331    2.728216    3.226265
    2.400000    3.277220    2.856135    4.077823
    2.500000    2.734280    3.124411    4.232795
    2.600000    2.689381    3.224231    3.322993
    2.700000    3.406339    3.885755    3.613624
    2.800000    4.202853    4.345432    4.135114
    2.900000    4.879910    4.579463    4.138602
    3.000000    4.218135    5.265839    4.248147
    3.100000    4.031041    5.599938    4.896962
    3.200000    4.707383    5.617522    4.781363
    3.300000    5.369194    6.832982    5.814161
    3.400000    5.255326    7.505682    5.621951
    3.500000    5.310600    8.063709    6.151690
    3.600000    5.383045    9.135784    7.529027
    3.700000    5.450482    9.331639    7.652783
    3.800000    5.430828    9.337503    6.792154
    3.900000    4.768867   10.040517    6.533625
    4.000000    4.895525    9.333395    8.136350
    4.100000    5.522393    8.424148    8.899746
    4.200000    6.000567    8.317592    8.946248
    4.300000    6.145179    9.085366   10.097440
    4.400000    6.422183    9.413885   10.527255
    4.500000    6.827150    9.893394   10.267013
    4.600000    7.271275   10.442438   10.826244
    4.700000    8.787351   10.354326   10.764578
    4.800000   10.898932   10.855685   11.270762
    4.900000   11.943542   11.145248   10.726811
    5.000000   11.737201   11.493784    9.877234
    5.100000   11.635451   11.090926    9.810546
    5.200000   12.758609   10.075832   10.140750
    5.300000   13.068494   10.175140   10.154027
    5.400000   12.163041   10.162043   10.076937
    5.500000   10.851926    9.354950    9.976202
    5.600000   10.106427    9.623255    9.642921
    5.700000    9.867254    9.411141    9.761318
    5.800000   10.154004    9.166974    9.954281
    5.900000    9.671299    9.414896    9.269786
    6.000000    9.362618    9.431197    8.593836
    6.100000    9.360979    9.302864    7.995521
    6.200000   10.025672    9.238849    7.915712
    6.300000   10.079575    9.429060    7.828275
    6.400000    9.464782    8.978593    7.323726
    6.500000    9.670279    8.815480    7.163068
    6.600000    9.932593    8.905984    7.115176
    6.700000    9.085192    8.660267    6.884399
    6.800000    7.995724    8.301717    6.584581
    6.900000    7.477036    8.103367    6.719770
    7.000000    7.395457    7.789349    6.979184
    7.100000    7.061215    7.208453    6.636887
    7.200000    6.199207    6.281297    6.212885
    7.300000    5.817354    5.949104    5.985543
    7.400000    5.614245    5.948883    5.683970
    7.500000    5.817078    5.709246    5.415082
    7.600000    5.800092    5.417114    4.956997
    7.700000    5.432493    4.926053    4.739620
    7.800000    5.267446    4.497553    4.787421
    7.900000    5.219269    4.559958    4.783294
    8.000000    5.145725    4.387672    4.773563
    8.100000    4.927461    4.072919    4.533859
    8.200000    4.849668    4.051963    4.173599
    8.300000    4.588558    4.069541    4.030471
    8.400000    4.127129    4.112118    3.988003
    8.500000    3.979116    3.915352    3.705406
    8.600000    3.760662    3.549332    3.569936
    8.700000    3.589562    3.394599    3.467592
    8.800000    3.580175    3.256531    3.193954
    8.900000    3.676517    3.263627    2.959725
    9.000000    3.200431    3.198181    2.872703
    9.100000    2.956022    3.036694    2.863464
    9.200000    2.905840    2.976744    2.976578
    9.300000    2.814662    2.803357    3.098096
    9.400000    2.843149    2.817875    2.982198
    9.500000    2.920296    2.860115    2.791242
    9.600000    2.917204    2.726904    2.594050
    9.700000    3.016568    2.692887    2.631163
    9.800000    2.932281    2.589465    2.792502
    9.900000    2.871270    2.438071    2.744911
   10.000000    2.973144    2.340649    2.680905
   10.100000    3.152869    2.303444    2.687697
   10.200000    3.233180    2.250400    2.739927
   10.300000    3.089106    2.199161    2.704121
   10.400000    2.800221    2.180483    2.562640
   10.500000    2.793417    2.136581    2.584164
   10.600000    2.749928    2.087904    2.518163
   10.700000    2.603748    2.070974    2.484435
   10.800000    2.520226    2.035921    2.369025
   10.900000    2.388457    1.980029    2.214027
   11.000000    2.390923    1.995079    2.320848
   11.100000    2.306355    1.972596    2.437672
   11.500000    1.851461    1.944305    2.074365
   12.000000    1.809167    1.905385    2.040598
   12.500000    1.760651    1.667390    1.786775
   13.000000    1.342630    1.434769    1.558468
   13.500000    1.305873    1.226407    1.337474
   14.000000    1.229749    1.240093    1.217034
   14.500000    0.967962    0.998402    1.037392
   15.000000    0.976232    0.951098    0.966988
   15.500000    0.885168    0.790147    0.796047
   16.000000    0.740356    0.647356    0.762052
   16.500000    0.659825    0.628417    0.697601
   17.000000    0.593302    0.579081    0.637214
   17.500000    0.528577    0.514279    0.579229
   18.000000    0.418089    0.420252    0.455048
   18.500000    0.364423    0.357100    0.374859
   19.000000    0.328009    0.329846    0.315577
   19.500000    0.296543    0.285735    0.281826
   20.000000    0.241897    0.242158    0.246035
   20.500000    0.214467    0.215035    0.216496
   21.000000    0.201921    0.198035    0.199418
   21.500000    0.177440    0.183483    0.186540
```

Every transition under 30 eV was moved up by the 0.467 eV that brings the gap to HSE06's, with its dipole kept, and ε₁ was found again. That takes the mean static permittivity from 8.05 to 7.42, with principal values from 7.07 to 7.81.

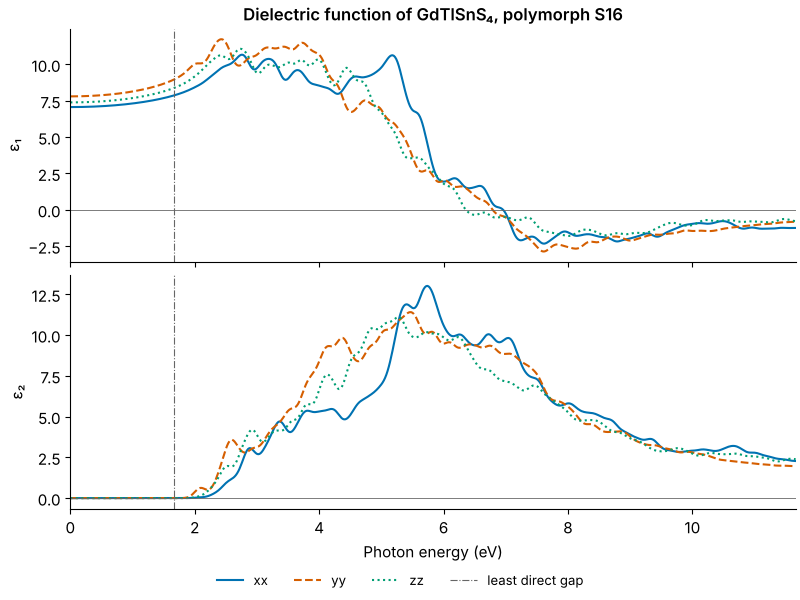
The real (top) and imaginary (bottom) diagonal parts of the dielectric tensor from independent transitions in r²SCAN+rVV10+U, moved up by 0.47 eV to HSE06's gap, smoothed by 0.05 eV.

The table gives the tensor that results, in the axes above, each value as a mean over 0.02 eV. The complex index is n + ik = √ε, the absorption coefficient is α = 4πk/λ, and the reflectance face on is |(√ε − 1)/(√ε + 1)|². In the table n, k and α are those of the mean of the tensor's diagonal, and R is the mean over its three principal polarisations.

| Energy (eV) | ε₁ xx | ε₁ yy | ε₁ zz | ε₁ xy | ε₁ xz | ε₁ yz | ε₂ xx | ε₂ yy | ε₂ zz | ε₂ xy | ε₂ xz | ε₂ yz | n | k | α (1/µm) | R (%) |
| --- | --- | --- | --- | --- | --- | --- | --- | --- | --- | --- | --- | --- | --- | --- | --- | --- |
| 0.0 | 7.07 | 7.80 | 7.39 | 0.01 | 0.00 | 0.07 | 0.00 | 0.00 | 0.00 | 0.00 | 0.00 | 0.00 | 2.724 | 0.000 | 0.00 | 21.4 |
| 0.5 | 7.13 | 7.88 | 7.46 | 0.01 | 0.00 | 0.07 | 0.00 | 0.00 | 0.00 | 0.00 | 0.00 | 0.00 | 2.736 | 0.000 | 0.00 | 21.6 |
| 0.7 | 7.18 | 7.96 | 7.53 | 0.01 | 0.00 | 0.07 | 0.00 | 0.00 | 0.00 | 0.00 | 0.00 | 0.00 | 2.749 | 0.000 | 0.00 | 21.7 |
| 0.8 | 7.22 | 8.01 | 7.57 | 0.01 | 0.00 | 0.07 | 0.00 | 0.00 | 0.00 | 0.00 | 0.00 | 0.00 | 2.757 | 0.000 | 0.00 | 21.9 |
| 0.9 | 7.26 | 8.07 | 7.62 | 0.01 | 0.00 | 0.07 | 0.00 | 0.00 | 0.00 | 0.00 | 0.00 | 0.00 | 2.766 | 0.000 | 0.00 | 22.0 |
| 1.0 | 7.31 | 8.14 | 7.68 | 0.01 | 0.00 | 0.07 | 0.00 | 0.00 | 0.00 | 0.00 | 0.00 | 0.00 | 2.777 | 0.000 | 0.00 | 22.1 |
| 1.1 | 7.37 | 8.22 | 7.75 | 0.01 | 0.00 | 0.07 | 0.00 | 0.00 | 0.00 | 0.00 | 0.00 | 0.00 | 2.789 | 0.000 | 0.00 | 22.3 |
| 1.2 | 7.43 | 8.31 | 7.83 | 0.01 | 0.00 | 0.07 | 0.00 | 0.00 | 0.00 | 0.00 | 0.00 | 0.00 | 2.803 | 0.000 | 0.00 | 22.5 |
| 1.3 | 7.51 | 8.41 | 7.92 | 0.01 | 0.00 | 0.07 | 0.00 | 0.00 | 0.00 | 0.00 | 0.00 | 0.00 | 2.819 | 0.000 | 0.00 | 22.7 |
| 1.4 | 7.59 | 8.53 | 8.02 | 0.01 | 0.00 | 0.07 | 0.00 | 0.00 | 0.00 | 0.00 | 0.00 | 0.00 | 2.837 | 0.000 | 0.00 | 22.9 |
| 1.5 | 7.68 | 8.67 | 8.14 | 0.01 | 0.00 | 0.07 | 0.00 | 0.00 | 0.00 | 0.00 | 0.00 | 0.00 | 2.857 | 0.000 | 0.00 | 23.2 |
| 1.6 | 7.79 | 8.83 | 8.28 | 0.01 | 0.00 | 0.07 | 0.00 | 0.00 | 0.00 | 0.00 | 0.00 | 0.00 | 2.881 | 0.000 | 0.00 | 23.5 |
| 1.7 | 7.91 | 9.03 | 8.43 | 0.01 | 0.00 | 0.07 | 0.00 | 0.00 | 0.00 | 0.00 | 0.00 | 0.00 | 2.908 | 0.000 | 0.00 | 23.8 |
| 1.8 | 8.05 | 9.28 | 8.62 | 0.01 | 0.00 | 0.07 | 0.00 | 0.00 | 0.00 | 0.00 | 0.00 | 0.00 | 2.941 | 0.000 | 0.00 | 24.2 |
| 1.9 | 8.22 | 9.65 | 8.86 | 0.01 | 0.00 | 0.07 | 0.00 | 0.03 | 0.00 | 0.00 | 0.00 | 0.00 | 2.985 | 0.002 | 0.04 | 24.8 |
| 2.0 | 8.42 | 10.10 | 9.17 | 0.01 | 0.00 | 0.05 | 0.02 | 0.37 | 0.04 | 0.00 | 0.00 | 0.03 | 3.038 | 0.024 | 0.48 | 25.4 |
| 2.1 | 8.65 | 10.02 | 9.54 | 0.01 | 0.00 | -0.04 | 0.05 | 0.72 | 0.14 | 0.00 | 0.00 | -0.01 | 3.067 | 0.050 | 1.06 | 25.8 |
| 2.2 | 8.96 | 10.30 | 9.99 | 0.00 | 0.00 | -0.01 | 0.09 | 0.43 | 0.38 | 0.00 | 0.00 | -0.13 | 3.123 | 0.048 | 1.07 | 26.5 |
| 2.3 | 9.31 | 11.24 | 10.35 | -0.01 | 0.00 | 0.07 | 0.26 | 0.74 | 0.79 | -0.02 | 0.01 | -0.19 | 3.211 | 0.093 | 2.17 | 27.6 |
| 2.4 | 9.68 | 11.78 | 10.70 | 0.00 | 0.00 | 0.17 | 0.51 | 1.77 | 1.37 | -0.06 | 0.01 | -0.10 | 3.280 | 0.186 | 4.52 | 28.5 |
| 2.5 | 9.92 | 11.65 | 10.41 | 0.06 | -0.01 | 0.00 | 0.95 | 3.07 | 2.08 | -0.05 | 0.01 | -0.17 | 3.280 | 0.311 | 7.87 | 28.8 |
| 2.6 | 10.06 | 10.41 | 10.38 | 0.07 | -0.01 | 0.32 | 1.17 | 3.77 | 1.82 | -0.01 | 0.02 | -0.42 | 3.226 | 0.349 | 9.20 | 28.4 |
| 2.7 | 10.56 | 9.81 | 11.17 | 0.06 | -0.03 | 0.54 | 1.55 | 3.11 | 2.44 | 0.00 | 0.01 | -0.11 | 3.263 | 0.363 | 9.92 | 28.7 |
| 2.8 | 10.76 | 10.15 | 10.96 | 0.06 | -0.02 | 0.62 | 2.66 | 2.69 | 3.50 | 0.02 | -0.02 | 0.04 | 3.290 | 0.448 | 12.72 | 29.2 |
| 2.9 | 9.73 | 10.55 | 10.26 | 0.04 | 0.02 | 0.55 | 3.23 | 3.04 | 4.33 | 0.00 | 0.00 | 0.49 | 3.237 | 0.546 | 16.04 | 29.0 |
| 3.0 | 9.65 | 10.59 | 9.20 | 0.07 | -0.02 | -0.03 | 2.57 | 3.09 | 3.89 | 0.01 | 0.04 | 0.59 | 3.173 | 0.502 | 15.26 | 28.2 |
| 3.1 | 10.29 | 11.11 | 9.71 | 0.05 | -0.04 | -0.18 | 2.91 | 3.42 | 3.29 | 0.04 | 0.03 | 0.02 | 3.258 | 0.492 | 15.46 | 29.1 |
| 3.2 | 10.42 | 11.19 | 10.06 | 0.04 | -0.07 | 0.20 | 3.63 | 4.08 | 3.86 | 0.01 | -0.01 | 0.01 | 3.301 | 0.584 | 18.95 | 29.9 |
| 3.3 | 10.15 | 11.05 | 9.83 | 0.05 | -0.02 | 0.13 | 4.54 | 4.44 | 4.18 | 0.02 | -0.04 | 0.19 | 3.285 | 0.668 | 22.34 | 30.1 |
| 3.4 | 9.04 | 11.24 | 9.80 | 0.06 | -0.03 | 0.00 | 4.79 | 4.76 | 4.07 | 0.01 | 0.01 | 0.06 | 3.243 | 0.700 | 24.12 | 29.8 |
| 3.5 | 8.91 | 11.15 | 10.26 | 0.09 | -0.06 | 0.21 | 3.96 | 5.44 | 4.50 | 0.03 | -0.06 | -0.11 | 3.258 | 0.711 | 25.21 | 30.0 |
| 3.6 | 9.61 | 10.94 | 9.91 | 0.10 | 0.04 | 0.47 | 4.20 | 5.49 | 4.81 | 0.08 | -0.02 | 0.17 | 3.271 | 0.739 | 26.95 | 30.3 |
| 3.7 | 9.63 | 11.59 | 10.46 | 0.06 | -0.05 | 0.11 | 4.97 | 6.01 | 5.09 | 0.13 | 0.03 | 0.49 | 3.347 | 0.800 | 30.00 | 31.4 |
| 3.8 | 8.94 | 11.32 | 9.94 | -0.02 | -0.05 | 0.01 | 5.45 | 7.17 | 5.93 | 0.13 | -0.04 | 0.12 | 3.308 | 0.935 | 35.99 | 31.8 |
| 3.9 | 8.62 | 10.86 | 10.00 | -0.05 | -0.05 | 0.19 | 5.24 | 7.64 | 5.60 | 0.05 | -0.03 | 0.25 | 3.273 | 0.941 | 37.19 | 31.5 |
| 4.0 | 8.55 | 10.77 | 10.52 | 0.01 | -0.05 | 0.05 | 5.33 | 8.32 | 6.64 | 0.03 | -0.09 | 0.43 | 3.315 | 1.020 | 41.35 | 32.4 |
| 4.1 | 8.41 | 9.90 | 9.59 | -0.01 | 0.00 | -0.19 | 5.35 | 9.38 | 7.68 | 0.08 | -0.08 | 0.33 | 3.258 | 1.146 | 47.64 | 32.8 |
| 4.2 | 8.26 | 8.88 | 8.53 | -0.04 | 0.01 | -0.34 | 5.53 | 9.23 | 7.44 | 0.03 | -0.08 | 0.24 | 3.152 | 1.174 | 49.98 | 32.2 |
| 4.3 | 7.84 | 8.70 | 8.63 | 0.01 | 0.04 | -0.41 | 5.22 | 9.60 | 6.56 | 0.03 | -0.07 | -0.19 | 3.115 | 1.144 | 49.85 | 31.6 |
| 4.4 | 8.36 | 7.38 | 9.85 | -0.04 | 0.04 | 0.00 | 4.72 | 9.97 | 7.00 | 0.07 | -0.05 | -0.41 | 3.140 | 1.151 | 51.34 | 32.2 |
| 4.5 | 9.03 | 6.59 | 9.62 | -0.04 | 0.04 | 0.36 | 5.05 | 8.96 | 8.53 | 0.00 | -0.03 | -0.23 | 3.138 | 1.198 | 54.62 | 32.7 |
| 4.6 | 9.22 | 6.96 | 8.80 | 0.02 | 0.01 | 0.21 | 5.74 | 8.33 | 8.82 | -0.01 | -0.04 | 0.25 | 3.132 | 1.218 | 56.80 | 32.7 |
| 4.7 | 9.07 | 7.55 | 8.93 | 0.04 | 0.05 | -0.17 | 6.03 | 8.50 | 9.27 | 0.03 | -0.09 | -0.27 | 3.175 | 1.249 | 59.52 | 33.2 |
| 4.8 | 9.20 | 7.44 | 8.16 | 0.01 | 0.11 | 0.64 | 6.27 | 9.34 | 10.44 | 0.07 | -0.04 | -0.41 | 3.182 | 1.364 | 66.37 | 34.4 |
| 4.9 | 9.41 | 7.11 | 6.97 | -0.02 | 0.09 | 0.69 | 6.52 | 9.41 | 10.35 | 0.03 | 0.02 | 0.31 | 3.129 | 1.400 | 69.54 | 34.5 |
| 5.0 | 9.73 | 7.00 | 6.82 | 0.00 | 0.05 | 0.33 | 6.95 | 10.21 | 10.48 | 0.05 | 0.01 | 0.32 | 3.159 | 1.459 | 73.92 | 35.3 |
| 5.1 | 10.44 | 6.13 | 5.97 | -0.01 | 0.08 | 0.48 | 7.67 | 10.29 | 10.81 | 0.03 | 0.02 | 0.36 | 3.138 | 1.528 | 78.98 | 36.2 |
| 5.2 | 10.76 | 6.04 | 5.52 | 0.02 | 0.06 | 0.15 | 9.37 | 10.55 | 10.89 | 0.05 | 0.05 | 0.64 | 3.172 | 1.619 | 85.32 | 37.2 |
| 5.3 | 9.71 | 5.41 | 4.41 | -0.01 | 0.04 | 0.07 | 11.44 | 10.96 | 11.24 | 0.08 | 0.05 | 0.32 | 3.121 | 1.797 | 96.51 | 38.6 |
| 5.4 | 7.81 | 4.78 | 3.46 | -0.05 | 0.03 | 0.15 | 12.00 | 11.31 | 10.36 | 0.07 | 0.07 | 0.44 | 2.982 | 1.882 | 103.01 | 38.8 |
| 5.5 | 6.67 | 3.66 | 3.58 | -0.05 | -0.03 | 0.07 | 11.55 | 11.48 | 9.85 | 0.04 | 0.07 | 0.41 | 2.876 | 1.906 | 106.26 | 38.5 |
| 5.6 | 6.78 | 2.57 | 3.63 | -0.05 | -0.04 | 0.06 | 11.98 | 10.75 | 9.85 | 0.04 | 0.02 | 0.47 | 2.830 | 1.919 | 108.90 | 38.6 |
| 5.7 | 5.34 | 2.73 | 3.25 | -0.07 | -0.03 | -0.03 | 13.10 | 9.92 | 10.27 | 0.01 | 0.02 | 0.41 | 2.783 | 1.993 | 115.17 | 39.1 |
| 5.8 | 3.36 | 2.64 | 2.69 | -0.03 | -0.05 | 0.06 | 12.92 | 10.33 | 10.06 | -0.02 | -0.02 | 0.47 | 2.680 | 2.071 | 121.75 | 39.8 |
| 5.9 | 2.07 | 1.78 | 2.31 | 0.02 | 0.01 | -0.11 | 11.64 | 9.86 | 10.13 | 0.02 | -0.06 | 0.63 | 2.530 | 2.084 | 124.62 | 39.7 |
| 6.0 | 1.91 | 2.10 | 1.75 | -0.02 | 0.06 | -0.33 | 10.54 | 9.37 | 9.85 | 0.07 | -0.04 | 0.54 | 2.452 | 2.023 | 123.04 | 38.7 |
| 6.1 | 2.05 | 1.83 | 1.61 | -0.05 | 0.10 | -0.35 | 9.94 | 9.66 | 9.59 | 0.04 | 0.03 | 0.28 | 2.422 | 2.009 | 124.21 | 38.5 |
| 6.2 | 2.26 | 1.50 | 1.34 | -0.05 | 0.03 | -0.14 | 9.96 | 9.23 | 9.91 | 0.04 | 0.10 | 0.38 | 2.403 | 2.018 | 126.82 | 38.6 |
| 6.3 | 1.71 | 1.68 | 0.32 | -0.07 | -0.01 | -0.44 | 10.08 | 9.24 | 9.78 | 0.01 | 0.05 | 0.45 | 2.346 | 2.067 | 131.98 | 39.4 |
| 6.4 | 1.44 | 1.36 | -0.21 | -0.05 | -0.01 | -0.44 | 9.51 | 9.45 | 9.03 | 0.00 | 0.06 | 0.14 | 2.262 | 2.063 | 133.81 | 39.4 |
| 6.5 | 1.54 | 0.96 | -0.40 | -0.04 | -0.05 | -0.29 | 9.33 | 9.42 | 8.39 | -0.01 | 0.02 | 0.21 | 2.211 | 2.046 | 134.81 | 39.2 |
| 6.6 | 1.74 | 0.68 | -0.22 | -0.04 | -0.01 | -0.41 | 9.51 | 9.19 | 7.88 | 0.01 | -0.02 | 0.16 | 2.194 | 2.020 | 135.11 | 38.8 |
| 6.7 | 1.20 | 0.56 | -0.19 | -0.04 | 0.03 | -0.25 | 10.16 | 9.33 | 7.95 | -0.02 | 0.03 | 0.08 | 2.201 | 2.078 | 141.14 | 39.7 |
| 6.8 | 0.24 | -0.11 | -0.57 | -0.02 | -0.04 | -0.33 | 9.84 | 9.33 | 7.64 | 0.01 | 0.06 | 0.30 | 2.097 | 2.132 | 146.91 | 40.7 |
| 6.9 | 0.19 | -0.39 | -0.50 | -0.05 | -0.05 | -0.56 | 9.46 | 8.86 | 7.24 | 0.00 | -0.01 | 0.06 | 2.036 | 2.093 | 146.34 | 40.1 |
| 7.0 | -0.15 | -0.48 | -0.47 | -0.05 | 0.00 | -0.33 | 9.82 | 8.84 | 7.16 | -0.02 | -0.01 | -0.10 | 2.031 | 2.119 | 150.32 | 40.6 |
| 7.1 | -1.33 | -0.95 | -0.64 | -0.02 | -0.01 | -0.29 | 9.79 | 8.88 | 7.07 | -0.04 | 0.02 | 0.02 | 1.958 | 2.192 | 157.71 | 42.0 |
| 7.2 | -2.16 | -1.45 | -0.76 | -0.01 | -0.02 | -0.34 | 8.69 | 8.52 | 6.76 | -0.01 | 0.02 | 0.01 | 1.825 | 2.189 | 159.71 | 42.6 |
| 7.3 | -2.04 | -1.67 | -0.55 | 0.00 | -0.04 | -0.39 | 7.76 | 8.25 | 6.53 | -0.04 | 0.01 | -0.05 | 1.764 | 2.129 | 157.51 | 41.9 |
| 7.4 | -1.81 | -2.08 | -0.51 | 0.03 | -0.02 | -0.37 | 7.39 | 8.01 | 6.87 | 0.01 | -0.02 | -0.20 | 1.747 | 2.125 | 159.40 | 42.0 |
| 7.5 | -1.95 | -2.54 | -1.11 | -0.01 | -0.02 | -0.20 | 7.39 | 7.67 | 6.94 | 0.03 | 0.01 | -0.25 | 1.688 | 2.171 | 165.07 | 43.4 |
| 7.6 | -2.43 | -2.97 | -1.48 | -0.03 | -0.04 | -0.11 | 6.74 | 6.86 | 6.46 | 0.03 | -0.02 | -0.16 | 1.546 | 2.164 | 166.67 | 44.6 |
| 7.7 | -2.14 | -2.67 | -1.51 | -0.05 | -0.01 | -0.15 | 6.04 | 6.10 | 6.13 | 0.01 | -0.04 | -0.13 | 1.473 | 2.068 | 161.38 | 43.4 |
| 7.8 | -1.86 | -2.33 | -1.64 | -0.05 | 0.00 | -0.08 | 5.73 | 5.96 | 5.89 | -0.02 | -0.01 | -0.19 | 1.455 | 2.015 | 159.32 | 42.3 |
| 7.9 | -1.49 | -2.45 | -1.71 | -0.02 | -0.01 | 0.02 | 5.65 | 5.90 | 5.61 | -0.03 | -0.01 | -0.04 | 1.438 | 1.988 | 159.16 | 41.8 |
| 8.0 | -1.51 | -2.56 | -1.83 | 0.00 | -0.01 | -0.15 | 5.87 | 5.62 | 5.29 | 0.00 | -0.01 | 0.03 | 1.408 | 1.987 | 161.09 | 42.3 |
| 8.1 | -1.81 | -2.69 | -1.70 | -0.02 | -0.01 | -0.18 | 5.67 | 5.27 | 4.83 | 0.02 | -0.02 | -0.11 | 1.339 | 1.964 | 161.24 | 42.6 |
| 8.2 | -1.76 | -2.63 | -1.41 | -0.05 | 0.00 | -0.09 | 5.34 | 4.73 | 4.73 | 0.00 | -0.02 | -0.14 | 1.297 | 1.901 | 158.02 | 41.8 |
| 8.3 | -1.66 | -2.21 | -1.34 | -0.04 | 0.01 | -0.01 | 5.24 | 4.49 | 4.79 | -0.03 | -0.02 | -0.09 | 1.305 | 1.855 | 156.02 | 40.5 |
| 8.4 | -1.72 | -2.20 | -1.42 | -0.02 | 0.00 | -0.07 | 5.23 | 4.57 | 4.79 | -0.03 | -0.01 | 0.01 | 1.304 | 1.865 | 158.76 | 40.7 |
| 8.5 | -1.86 | -2.25 | -1.63 | -0.02 | 0.01 | -0.17 | 5.07 | 4.24 | 4.72 | -0.02 | -0.02 | -0.01 | 1.253 | 1.866 | 160.77 | 41.6 |
| 8.6 | -1.88 | -1.98 | -1.78 | -0.02 | 0.02 | -0.16 | 4.87 | 4.03 | 4.40 | -0.03 | -0.01 | -0.15 | 1.212 | 1.829 | 159.46 | 41.3 |
| 8.7 | -2.02 | -1.84 | -1.69 | -0.02 | 0.02 | -0.07 | 4.84 | 4.07 | 4.09 | -0.03 | 0.00 | -0.14 | 1.197 | 1.811 | 159.73 | 41.0 |
| 8.8 | -2.24 | -1.83 | -1.57 | 0.00 | 0.02 | -0.05 | 4.38 | 4.09 | 4.05 | -0.03 | 0.01 | -0.13 | 1.161 | 1.796 | 160.21 | 41.1 |
| 8.9 | -2.03 | -1.98 | -1.70 | 0.00 | 0.00 | -0.01 | 4.10 | 4.10 | 3.91 | -0.02 | 0.01 | -0.11 | 1.131 | 1.784 | 160.97 | 41.4 |
| 9.0 | -1.99 | -2.16 | -1.64 | 0.00 | 0.00 | 0.02 | 3.88 | 3.78 | 3.64 | -0.02 | -0.01 | -0.06 | 1.073 | 1.755 | 160.09 | 41.8 |
| 9.1 | -1.85 | -2.02 | -1.56 | -0.01 | 0.01 | -0.02 | 3.72 | 3.48 | 3.55 | -0.02 | 0.00 | 0.01 | 1.050 | 1.707 | 157.43 | 41.0 |
| 9.2 | -1.71 | -1.89 | -1.62 | 0.00 | 0.01 | -0.09 | 3.54 | 3.35 | 3.39 | -0.02 | 0.01 | -0.02 | 1.026 | 1.671 | 155.79 | 40.5 |
| 9.3 | -1.57 | -1.74 | -1.55 | 0.00 | 0.00 | -0.08 | 3.65 | 3.24 | 3.10 | -0.02 | 0.01 | -0.07 | 1.020 | 1.632 | 153.82 | 39.6 |
| 9.4 | -1.88 | -1.69 | -1.33 | 0.01 | 0.00 | -0.05 | 3.55 | 3.27 | 2.91 | -0.01 | 0.01 | -0.09 | 1.000 | 1.622 | 154.56 | 39.6 |
| 9.5 | -1.79 | -1.73 | -1.11 | 0.01 | 0.00 | 0.00 | 3.07 | 3.13 | 2.86 | -0.01 | 0.01 | -0.04 | 0.961 | 1.571 | 151.27 | 39.0 |
| 9.6 | -1.50 | -1.63 | -0.93 | 0.00 | -0.01 | -0.08 | 2.95 | 3.02 | 2.89 | 0.00 | 0.00 | 0.02 | 0.973 | 1.517 | 147.65 | 37.1 |
| 9.7 | -1.36 | -1.64 | -0.87 | 0.00 | -0.01 | -0.15 | 2.87 | 2.94 | 3.04 | -0.01 | -0.01 | -0.06 | 0.983 | 1.502 | 147.65 | 36.6 |
| 9.8 | -1.16 | -1.51 | -1.01 | 0.00 | 0.00 | -0.11 | 2.81 | 2.77 | 3.08 | 0.00 | -0.02 | -0.14 | 0.977 | 1.477 | 146.69 | 36.0 |
| 9.9 | -1.01 | -1.39 | -1.10 | -0.01 | 0.01 | -0.04 | 2.88 | 2.86 | 2.93 | 0.00 | -0.01 | -0.16 | 0.986 | 1.463 | 146.80 | 35.2 |
| 10.0 | -0.98 | -1.48 | -1.07 | -0.02 | 0.01 | 0.01 | 2.91 | 2.81 | 2.72 | -0.02 | 0.00 | -0.12 | 0.968 | 1.453 | 147.32 | 35.4 |
| 10.1 | -0.89 | -1.43 | -0.86 | 0.00 | 0.01 | 0.01 | 2.95 | 2.71 | 2.57 | -0.02 | 0.00 | -0.10 | 0.970 | 1.414 | 144.78 | 34.1 |
| 10.2 | -0.96 | -1.45 | -0.67 | 0.00 | 0.00 | 0.04 | 3.00 | 2.67 | 2.69 | -0.02 | 0.00 | -0.09 | 0.986 | 1.414 | 146.23 | 33.8 |
| 10.3 | -0.95 | -1.47 | -0.74 | 0.00 | 0.02 | 0.03 | 2.91 | 2.54 | 2.80 | -0.02 | -0.01 | -0.04 | 0.972 | 1.414 | 147.60 | 34.2 |
| 10.4 | -0.83 | -1.40 | -0.79 | 0.01 | 0.02 | 0.01 | 2.88 | 2.39 | 2.71 | -0.02 | 0.01 | -0.05 | 0.958 | 1.387 | 146.20 | 33.8 |
| 10.5 | -0.75 | -1.29 | -0.73 | 0.02 | 0.00 | 0.01 | 3.03 | 2.33 | 2.69 | 0.00 | 0.01 | -0.05 | 0.979 | 1.371 | 145.95 | 32.9 |
| 10.6 | -0.87 | -1.24 | -0.71 | 0.00 | 0.00 | 0.02 | 3.19 | 2.28 | 2.69 | 0.00 | 0.00 | -0.04 | 0.984 | 1.382 | 148.46 | 33.1 |
| 10.7 | -1.13 | -1.19 | -0.75 | 0.00 | 0.01 | 0.02 | 3.21 | 2.24 | 2.75 | 0.00 | 0.00 | -0.03 | 0.975 | 1.404 | 152.25 | 33.9 |
| 10.8 | -1.33 | -1.13 | -0.86 | 0.00 | 0.00 | 0.02 | 2.99 | 2.19 | 2.64 | 0.00 | 0.01 | -0.01 | 0.929 | 1.403 | 153.58 | 34.8 |
| 10.9 | -1.24 | -1.09 | -0.78 | 0.00 | -0.01 | 0.00 | 2.76 | 2.17 | 2.56 | -0.01 | 0.01 | 0.01 | 0.913 | 1.368 | 151.12 | 34.1 |
| 11.0 | -1.22 | -1.06 | -0.81 | 0.00 | -0.01 | -0.04 | 2.82 | 2.11 | 2.57 | -0.01 | 0.00 | 0.02 | 0.916 | 1.366 | 152.29 | 34.0 |
| 11.1 | -1.32 | -1.00 | -0.83 | 0.00 | -0.01 | -0.09 | 2.68 | 2.08 | 2.50 | -0.01 | 0.00 | -0.03 | 0.891 | 1.357 | 152.70 | 34.3 |
| 11.2 | -1.28 | -0.97 | -0.85 | 0.00 | -0.01 | -0.05 | 2.58 | 2.07 | 2.47 | -0.01 | 0.00 | -0.09 | 0.881 | 1.346 | 152.77 | 34.2 |
| 11.3 | -1.30 | -0.95 | -0.87 | 0.01 | 0.00 | 0.00 | 2.47 | 2.01 | 2.29 | -0.01 | -0.01 | -0.11 | 0.851 | 1.328 | 152.13 | 34.4 |
| 11.4 | -1.23 | -0.87 | -0.67 | 0.01 | 0.01 | 0.06 | 2.39 | 1.99 | 2.23 | 0.00 | 0.00 | -0.09 | 0.856 | 1.287 | 148.71 | 32.8 |
| 11.5 | -1.25 | -0.86 | -0.61 | 0.00 | -0.01 | 0.07 | 2.37 | 1.99 | 2.38 | 0.00 | 0.00 | 0.01 | 0.871 | 1.291 | 150.43 | 32.7 |
| 11.6 | -1.24 | -0.83 | -0.74 | -0.01 | 0.00 | -0.02 | 2.28 | 1.97 | 2.43 | -0.01 | 0.00 | 0.05 | 0.859 | 1.294 | 152.19 | 33.1 |
| 12.0 | -1.09 | -0.83 | -0.73 | 0.02 | 0.00 | 0.00 | 1.85 | 1.91 | 2.06 | 0.00 | 0.00 | 0.03 | 0.789 | 1.229 | 149.42 | 33.1 |
| 12.5 | -0.87 | -0.83 | -0.91 | 0.00 | 0.00 | -0.01 | 1.82 | 1.88 | 1.98 | 0.00 | 0.01 | -0.09 | 0.779 | 1.215 | 153.92 | 32.9 |
| 13.0 | -0.86 | -0.77 | -0.79 | 0.01 | -0.01 | 0.04 | 1.81 | 1.70 | 1.79 | 0.01 | 0.01 | -0.04 | 0.753 | 1.173 | 154.50 | 32.3 |
| 13.5 | -0.82 | -0.80 | -0.79 | 0.00 | 0.00 | 0.09 | 1.33 | 1.43 | 1.55 | 0.00 | -0.01 | -0.08 | 0.649 | 1.107 | 151.42 | 34.2 |
| 14.0 | -0.73 | -0.66 | -0.72 | 0.00 | 0.00 | 0.04 | 1.29 | 1.21 | 1.35 | 0.01 | 0.00 | -0.02 | 0.616 | 1.041 | 147.68 | 33.3 |
| 14.5 | -0.62 | -0.63 | -0.65 | 0.00 | 0.00 | 0.02 | 1.25 | 1.23 | 1.21 | -0.01 | 0.00 | 0.02 | 0.612 | 1.004 | 147.59 | 32.2 |
| 15.0 | -0.53 | -0.56 | -0.60 | 0.00 | 0.00 | 0.01 | 0.97 | 0.99 | 1.02 | 0.00 | 0.01 | 0.02 | 0.538 | 0.925 | 140.66 | 33.2 |
| 15.5 | -0.43 | -0.52 | -0.48 | 0.00 | 0.00 | 0.00 | 0.98 | 0.94 | 0.96 | 0.00 | 0.00 | 0.01 | 0.545 | 0.880 | 138.24 | 31.1 |
| 16.0 | -0.49 | -0.45 | -0.42 | 0.00 | 0.00 | 0.00 | 0.87 | 0.78 | 0.78 | 0.01 | 0.00 | -0.02 | 0.487 | 0.832 | 134.84 | 32.9 |
| 16.5 | -0.37 | -0.30 | -0.27 | 0.00 | 0.00 | -0.02 | 0.74 | 0.65 | 0.76 | 0.00 | 0.00 | 0.01 | 0.483 | 0.740 | 123.74 | 29.7 |
| 17.0 | -0.30 | -0.26 | -0.24 | 0.00 | 0.00 | 0.00 | 0.65 | 0.62 | 0.70 | 0.00 | 0.00 | -0.02 | 0.471 | 0.698 | 120.35 | 29.1 |
| 17.5 | -0.23 | -0.15 | -0.21 | 0.00 | 0.00 | 0.01 | 0.58 | 0.58 | 0.63 | 0.00 | 0.00 | -0.01 | 0.467 | 0.644 | 114.18 | 27.2 |
| 18.0 | -0.19 | -0.14 | -0.20 | 0.00 | 0.00 | 0.01 | 0.52 | 0.51 | 0.57 | 0.00 | 0.00 | -0.01 | 0.439 | 0.607 | 110.79 | 28.0 |
| 18.5 | -0.12 | -0.09 | -0.14 | 0.00 | 0.00 | 0.01 | 0.41 | 0.41 | 0.44 | 0.00 | 0.00 | 0.00 | 0.400 | 0.528 | 98.93 | 28.5 |
| 19.0 | -0.03 | -0.02 | -0.04 | 0.00 | 0.00 | 0.00 | 0.36 | 0.35 | 0.37 | 0.00 | 0.00 | 0.00 | 0.409 | 0.442 | 85.11 | 25.0 |
| 19.5 | 0.05 | 0.04 | 0.04 | 0.00 | 0.00 | 0.01 | 0.32 | 0.32 | 0.31 | 0.00 | 0.00 | 0.00 | 0.428 | 0.374 | 73.88 | 21.5 |
| 20.0 | 0.11 | 0.14 | 0.13 | 0.00 | 0.00 | 0.00 | 0.29 | 0.28 | 0.28 | 0.00 | 0.00 | 0.01 | 0.467 | 0.306 | 61.97 | 16.8 |
| 20.5 | 0.17 | 0.21 | 0.20 | 0.00 | 0.00 | 0.00 | 0.24 | 0.24 | 0.24 | 0.00 | 0.00 | 0.00 | 0.502 | 0.240 | 49.95 | 13.3 |
| 21.0 | 0.26 | 0.29 | 0.27 | 0.00 | 0.00 | 0.00 | 0.21 | 0.22 | 0.22 | 0.00 | 0.00 | 0.00 | 0.556 | 0.193 | 41.18 | 9.5 |
| 21.5 | 0.32 | 0.35 | 0.34 | 0.00 | 0.00 | 0.00 | 0.20 | 0.20 | 0.20 | 0.00 | 0.00 | 0.00 | 0.603 | 0.166 | 36.09 | 7.2 |
| 22.0 | 0.40 | 0.41 | 0.41 | 0.00 | 0.00 | 0.00 | 0.18 | 0.18 | 0.19 | 0.00 | 0.00 | 0.00 | 0.653 | 0.141 | 31.36 | 5.1 |

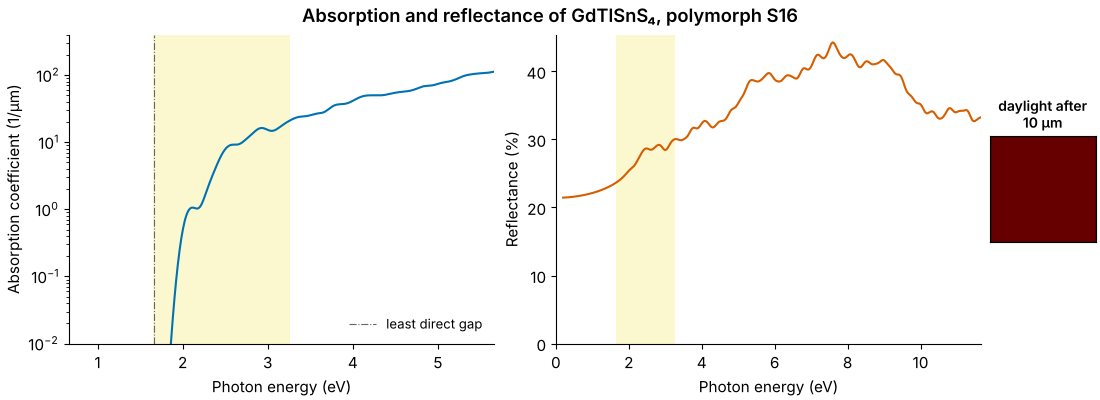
The absorption coefficient of the mean permittivity (left), and the reflectance face on as a mean over polarisations, smoothed by 0.05 eV (middle), moved up by 0.47 eV to HSE06's gap. Yellow marks the visible range. The square is the colour of daylight after 10 µm of the crystal, with no loss to reflection.

Daylight that has passed 10 µm of the crystal has the CIELAB coordinates L* 15, a* 54, b* 26, which is dark red. With no shift it has L* 0, a* 0, b* 0, which is black. Daylight and the eye are the CIE's standards, D65 and the observer of 1931.

These are the most prominent peaks of the mean ε₂ between bands below 12 eV, after smoothing by 0.1 eV. The shares are those of the transitions within 0.25 eV of each, by the shells on which they start and end.

| Energy (eV) | ε₂ | Largest shares |
| --- | --- | --- |
| 5.40 | 11.08 | S p → Gd d 19%, S p → Gd f 15% and S p → Tl p 10% |

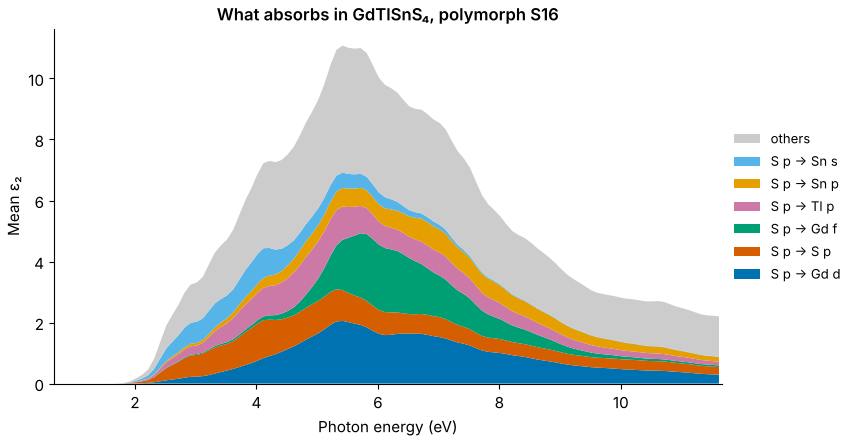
The mean ε₂, moved up by 0.47 eV to HSE06's gap, smoothed by 0.1 eV and split by the shells on which its transitions start and end. The shares are those at the coarser mesh's points, by the states' weights in the atoms' spheres.

#### Energy loss and films

A fast electron loses energy in proportion to −Im(1/ε), which peaks at a plasmon, where ε₁ passes through zero. A peak at which ε₁ stays far from zero comes from transitions between bands, and the main plasmon can lie above the range shown. Local fields, which are left out, move such peaks, and transitions above 30 eV count here only by their static part.

A free-standing film of thickness d passes the share |(1 − r²) e^(iδ) / (1 − r² e^(2iδ))|² of the light, with r = (√ε − 1)/(√ε + 1) and δ = 2π √ε d/λ. The table gives it in %, for the mean permittivity.

| Wavelength (nm) | 50 nm | 200 nm | 1000 nm |
| --- | --- | --- | --- |
| 193 | 0.1 | 0.0 | 0.0 |
| 248 | 1.3 | 0.0 | 0.0 |
| 355 | 17.4 | 0.3 | 0.0 |
| 405 | 27.9 | 2.7 | 0.0 |
| 486 | 28.4 | 8.4 | 0.0 |
| 589 | 33.8 | 64.8 | 16.4 |
| 656 | 36.8 | 65.5 | 85.2 |
| 1064 | 55.4 | 96.2 | 55.9 |
| 1550 | 71.3 | 53.0 | 41.9 |
| 2500 | 86.2 | 42.5 | 69.5 |

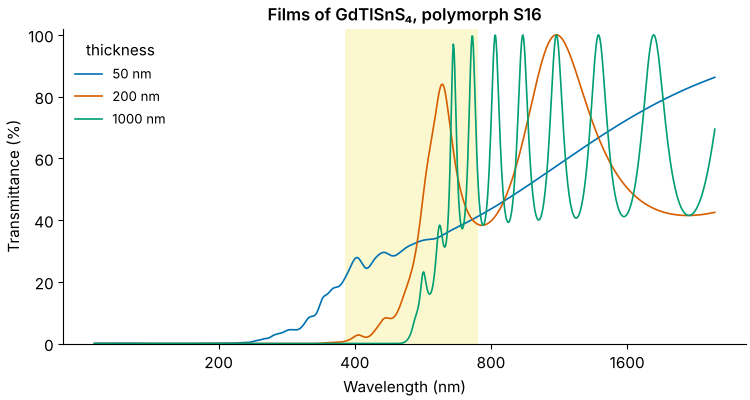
The transmittance of free-standing films of fine grains, with their interference fringes, moved up by 0.47 eV to HSE06's gap. Yellow marks the visible range.

#### Refractive index

Under the gap the principal indices are the roots of the tensor's eigenvalues, and the birefringence is the greatest less the least. The lattice's part, which lowers the index in the infrared, is left out.

| Wavelength (nm) | Least | Middle | Greatest | Mean | Birefringence |
| --- | --- | --- | --- | --- | --- |
| 1064 | 2.722 | 2.792 | 2.878 | 2.797 | 0.156 |
| 1550 | 2.687 | 2.750 | 2.832 | 2.756 | 0.145 |
| 2500 | 2.669 | 2.729 | 2.809 | 2.736 | 0.140 |
| 5000 | 2.661 | 2.719 | 2.799 | 2.726 | 0.138 |

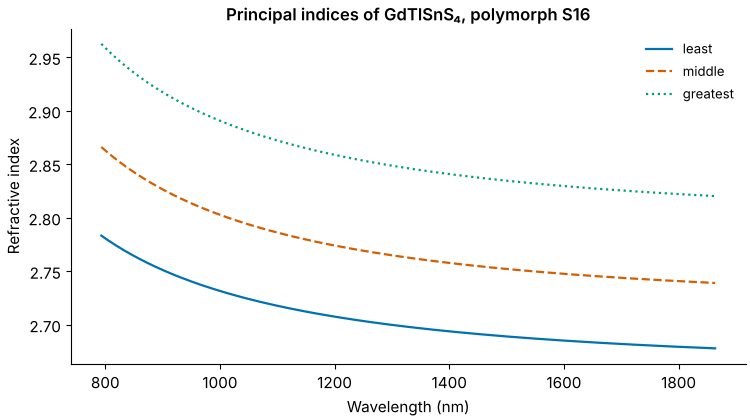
The three principal refractive indices where the crystal doesn't absorb by direct transitions, moved up by 0.47 eV to HSE06's gap. The lattice's part is left out.

Up to 1.25 eV the mean permittivity fits Sellmeier's form n² = 4.0654 + 3.3538 λ²/(λ² − 0.12341), with λ in µm, and misses by 8.7e-05 as a root mean square. From it come the group index, n − λ dn/dλ, and the dispersion of the group velocity, λ³/(2πc²) d²n/dλ². The lattice's part, which turns the dispersion negative in the infrared, is left out.

| Wavelength (nm) | Index | Group index | Dispersion (fs²/mm) |
| --- | --- | --- | --- |
| 1064 | 2.798 | 2.963 | 1064 |
| 1550 | 2.757 | 2.826 | 608 |
| 2500 | 2.736 | 2.761 | 342 |

#### As a solar absorber

A film of thickness d with a mirror behind it absorbs the share 1 − exp(−2αd) of each energy in the standard spectrum AM1.5G (ASTM G173, 1000 W/m²), which gives its short-circuit current J. Its dark current is taken as the emission of a perfect absorber with its gap of 1.6433 eV, without spin–orbit coupling, at 300 K: J₀ = 2πq (kT)³ (x² + 2x + 2) exp(−x)/(h³c²) = 2.82e-22 mA/cm², with q the electron's charge and x the gap over kT. So a weak edge lowers the current, and isn't allowed to raise the open-circuit voltage, V = kT ln(J/J₀ + 1)/q. The efficiency is the greatest power on the diode's curve, J × V × the fill factor, over the sunlight's. All the sunlight above the gap would give 24.3 mA/cm² and 30.1%, which is Shockley and Queisser's limit. Defects, reflection and transport are left out.

| Thickness (nm) | J (mA/cm²) | Share of the light above the gap (%) | V (V) | Fill factor | Efficiency (%) |
| --- | --- | --- | --- | --- | --- |
| 50 | 6.11 | 25 | 1.330 | 0.905 | 7.3 |
| 100 | 8.43 | 35 | 1.338 | 0.906 | 10.2 |
| 200 | 10.50 | 43 | 1.344 | 0.906 | 12.8 |
| 500 | 12.97 | 53 | 1.349 | 0.907 | 15.9 |
| 1000 | 14.61 | 60 | 1.352 | 0.907 | 17.9 |
| 2000 | 15.74 | 65 | 1.354 | 0.907 | 19.3 |
| 5000 | 16.65 | 69 | 1.355 | 0.907 | 20.5 |

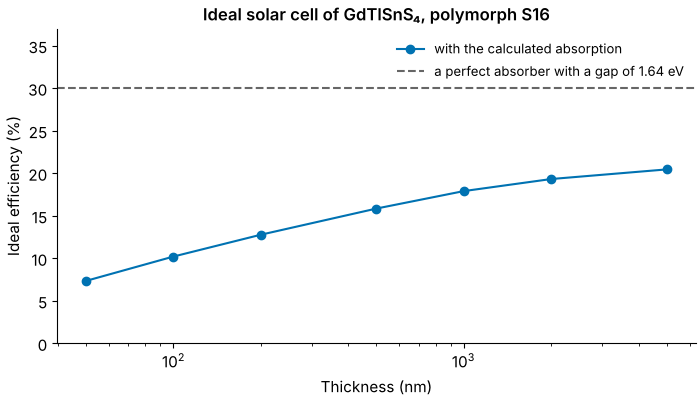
An ideal solar cell's efficiency against the film's thickness, with two passes of the light and a perfect absorber's dark current.

#### Error bars

Each value was found again from the coarser mesh's spectrum, and with the gap raised by its own error bar. Its error bar is the root of the sum of the two changes' squares. That covers the sampling of the Brillouin zone alone. The last column has each value with r²SCAN+rVV10+U's own gap, and so shows how much it hangs on the functional. Neither covers excitons, local fields or the lattice's motion.

|  | Finer mesh | Coarser mesh | Gap raised by its error bar | ± | With no shift |
| --- | --- | --- | --- | --- | --- |
| Mean electronic permittivity after the shift | 7.419 | 7.365 | 7.396 | 0.059 | 8.049 |
| Least principal permittivity | 7.066 | 6.766 | 7.046 | 0.301 | 7.630 |
| Greatest principal permittivity | 7.813 | 8.010 | 7.788 | 0.199 | 8.508 |
| Mean index at 1064 nm | 2.7974 | 2.7846 | 2.7921 | 0.0138 | – |
| Birefringence at 1064 nm without local fields | 0.1560 | 0.2555 | 0.1550 | 0.0995 | – |
| Energy at which absorption first reaches 1 per µm (eV) | 2.078 | 2.325 | 2.095 | 0.248 | 1.768 |
| Absorption 0.5 eV above the least direct gap (1/µm) | 1.03 | 0.20 | 1.04 | 0.82 | 0.79 |
| Absorption 1 eV above the least direct gap (1/µm) | 9.35 | 13.62 | 9.41 | 4.27 | 7.60 |
| Ideal solar efficiency of a 500 nm film (%) | 15.85 | 11.57 | 15.63 | 4.28 | 19.24 |
| Ideal solar efficiency of a 2 µm film (%) | 19.32 | 13.88 | 19.05 | 5.45 | 23.30 |
| Solar limit of a perfect absorber with the same gap (%) | 30.07 | 30.07 | 29.69 | 0.38 | 33.44 |
| Reflectance at 589 nm (%) | 25.84 | 25.53 | 25.75 | 0.32 | 28.91 |

The error bar of HSE06's gaps is the 0.0188 eV between its two meshes, and covers the mesh alone.

#### Limits

The filling of the f shell comes from one start, and other fillings weren't searched here.

The shift rests on HSE06. Another hybrid can give another gap, which the error bars don't cover.

Local fields differ between the axes, so they can change the birefringence by far more than its error bar here. A self-consistent response to a field includes them, and this spectrum doesn't.

Gaussians at a few k-points give the absorption just above the edge as separate bumps, and what they spill under the least direct gap is cut from ε₂ but kept in ε₁. So the onset and any thin film's efficiency are rough.

Transitions within an open shell (d–d or f–f), which are weak but can set a crystal's colour, aren't described by independent electrons. Nor are the multiplets and the pull of a hole left in such a shell, so an edge that starts on one is rough.

```

mean index at 1064 nm: 2.813, not 2.797 (0.6% more)
local fields are still left out, and the other values, tables and pictures keep the first bands
wall time: 2575 s on 16 CPU cores (Intel(R) Xeon(R) Processor)
```

Further known sources of error: the limited number of empty bands.

## Carrier masses of GdTlSnS4 (S16)

The bands are VASP's, in r²SCAN, with a Hubbard U where the polymorph has one.

The values are those of state S16, which stands for the polymorph.

### The bands

The cell, in Å, is the one relaxed in r²SCAN+rVV10, with 28 atoms. Tensors below are in its Cartesian frame, directions in square brackets are the nearest short multiples of its vectors, within 8°, and k-points are fractions of its reciprocal vectors.

```
    3.8097     0.0010    -0.0022
    0.0162    11.3168    -0.0127
    0.0097     0.4197    15.7310
```

The density was found in r²SCAN+U without spin–orbit coupling, in VASP, with plane waves to 500 eV on a 7×3×2 mesh. rVV10, which serves the forces, is left out. U − J is 4.9 eV on Gd f, as fixed by linear response in this compound. The moments were started parallel, which needn't be the lowest order, and the cell ended with 28.0 μB. That state is kept at every temperature. That parts the two spins' edges by 29 meV for holes and 39 meV for electrons. Once heat disorders the moments both spins would count alike, which can double a band's effective density of states and add up to (k/e) ln 2 to the size of its Seebeck coefficient.

VASP printed these iterations, with the energy, its change and the residuals:

```
       N       E                     dE             d eps       ncg     rms          rms(c)
DAV:   1     0.378471698707E+04    0.37847E+04   -0.10607E+05 30950   0.597E+03
DAV:   2     0.687380028147E+03   -0.30973E+04   -0.27908E+04 33920   0.150E+03
DAV:   3    -0.389303774233E+03   -0.10767E+04   -0.98745E+03 33945   0.484E+02
DAV:   4    -0.632945645051E+03   -0.24364E+03   -0.23475E+03 34105   0.256E+02
DAV:   5    -0.668318833100E+03   -0.35373E+02   -0.34741E+02 34320   0.110E+02
DAV:   6    -0.675213274719E+03   -0.68944E+01   -0.67854E+01 34320   0.673E+01    0.228E+02
DAV:   7    -0.627943331358E+03    0.47270E+02   -0.61711E+01 28630   0.963E+01    0.107E+02
DAV:   8    -0.632294315020E+03   -0.43510E+01   -0.18874E+01 33750   0.253E+01    0.104E+02
DAV:   9    -0.632216414008E+03    0.77901E-01   -0.31532E+00 34140   0.146E+01    0.126E+02
DAV:  10    -0.633393932152E+03   -0.11775E+01   -0.62336E+00 32640   0.181E+01    0.945E+01
DAV:  11    -0.633649270538E+03   -0.25534E+00   -0.27969E+00 34070   0.909E+00    0.905E+01
DAV:  12    -0.633786895407E+03   -0.13762E+00   -0.78246E-01 33820   0.620E+00    0.695E+01
DAV:  13    -0.633798592443E+03   -0.11697E-01   -0.34980E-01 34320   0.355E+00    0.582E+01
DAV:  14    -0.633802307495E+03   -0.37151E-02   -0.18856E-01 34320   0.245E+00    0.504E+01
DAV:  15    -0.633787231328E+03    0.15076E-01   -0.12555E-01 33670   0.208E+00    0.412E+01
DAV:  16    -0.633780052513E+03    0.71788E-02   -0.89201E-02 32960   0.166E+00    0.303E+01
DAV:  17    -0.633781430408E+03   -0.13779E-02   -0.51622E-02 34220   0.126E+00    0.208E+01
DAV:  18    -0.633783684694E+03   -0.22543E-02   -0.31414E-02 34260   0.114E+00    0.144E+01
DAV:  19    -0.633784387964E+03   -0.70327E-03   -0.23856E-02 33050   0.942E-01    0.253E+00
DAV:  20    -0.633785883275E+03   -0.14953E-02   -0.14193E-02 33460   0.695E-01    0.741E-01
DAV:  21    -0.633786701865E+03   -0.81859E-03   -0.82207E-03 34240   0.591E-01    0.139E+00
DAV:  22    -0.633787219977E+03   -0.51811E-03   -0.54793E-03 33730   0.481E-01    0.640E-01
DAV:  23    -0.633787560250E+03   -0.34027E-03   -0.36248E-03 31550   0.390E-01    0.358E-01
DAV:  24    -0.633787788061E+03   -0.22781E-03   -0.22898E-03 27510   0.305E-01    0.477E-01
DAV:  25    -0.633787933418E+03   -0.14536E-03   -0.15430E-03 24000   0.249E-01    0.179E-01
DAV:  26    -0.633788030318E+03   -0.96899E-04   -0.10151E-03 21600   0.209E-01    0.156E-01
DAV:  27    -0.633788089447E+03   -0.59129E-04   -0.68421E-04 19800   0.170E-01    0.302E-02
DAV:  28    -0.633788132498E+03   -0.43051E-04   -0.45650E-04 18180   0.151E-01    0.219E-02
DAV:  29    -0.633788160870E+03   -0.28372E-04   -0.28655E-04 16530   0.130E-01    0.181E-02
DAV:  30    -0.633788178514E+03   -0.17645E-04   -0.18172E-04 14780   0.112E-01    0.167E-02
DAV:  31    -0.633788191131E+03   -0.12617E-04   -0.12794E-04 14070   0.100E-01    0.587E-03
DAV:  32    -0.633788199720E+03   -0.85888E-05   -0.93724E-05 13470   0.928E-02    0.794E-03
DAV:  33    -0.633788206479E+03   -0.67589E-05   -0.72959E-05 12930   0.869E-02    0.523E-03
DAV:  34    -0.633788212224E+03   -0.57451E-05   -0.59013E-05 12730   0.828E-02    0.765E-03
DAV:  35    -0.633788216275E+03   -0.40512E-05   -0.42878E-05 12420   0.794E-02
   1 F= -.63378822E+03 E0= -.63378822E+03  d E =-.865264E-32  mag=    28.0000
```

Transport needs the bands' slopes within a few kT of each edge, which a uniform mesh smooths over where a valley is narrow. So the levels were found on a 10×4×4 mesh, and its spacing was then halved, up to three times, wherever a band bends sharply near an edge. That gave 257 distinct k-points, 84 of them on the uniform mesh. 30 valence and 10 conduction levels come within 1.2 eV of the edges, and BoltzTraP2 fitted each by a Fourier series that reaches 116 Å in real space. The density, the levels and the fit took 9720 s on 60 CPUs (AMD EPYC).

These are the levels in eV that VASP returned at the 160 k-points that come nearest to either edge, with the nearest first. V1 is the highest valence level and C1 the lowest conduction level.

| k | V3 | V2 | V1 | C1 | C2 | C3 |
| --- | --- | --- | --- | --- | --- | --- |
| (0, 0, 0) | 3.8358 | 3.9995 | 4.0289 | 5.2163 | 5.2552 | 5.5635 |
| (0.05, 0, 0) | 3.8807 | 4.0016 | 4.0315 | 5.3265 | 5.3687 | 5.6481 |
| (0.05, 0.125, 0) | 3.8716 | 4.0022 | 4.0301 | 5.3527 | 5.3904 | 5.6675 |
| (0, 0, 0.125) | 3.8403 | 3.9901 | 4.0175 | 5.2200 | 5.2615 | 5.5456 |
| (0.05, −0.125, 0) | 3.8729 | 4.0008 | 4.0283 | 5.3540 | 5.3915 | 5.6685 |
| (0.1, 0.25, 0) | 3.9021 | 4.0002 | 4.0277 | 5.6940 | 5.7298 | 5.9157 |
| (0.1, −0.25, 0) | 3.9055 | 3.9979 | 4.0250 | 5.6983 | 5.7334 | 5.9187 |
| (0, 0.125, 0) | 3.8247 | 3.9966 | 4.0231 | 5.2431 | 5.2777 | 5.5853 |
| (0.05, 0.125, 0.125) | 3.8485 | 3.9949 | 4.0222 | 5.3509 | 5.3905 | 5.6578 |
| (0.1, 0, 0) | 3.9288 | 3.9883 | 4.0216 | 5.6048 | 5.6581 | 5.8598 |
| (0.05, 0.25, 0) | 3.8528 | 3.9995 | 4.0215 | 5.4199 | 5.4479 | 5.7232 |
| (0.05, 0, 0.125) | 3.8802 | 3.9930 | 4.0210 | 5.3295 | 5.3742 | 5.6303 |
| (0.05, 0, −0.125) | 3.8801 | 3.9930 | 4.0209 | 5.3299 | 5.3746 | 5.6299 |
| (0.05, −0.125, −0.125) | 3.8494 | 3.9936 | 4.0204 | 5.3526 | 5.3920 | 5.6584 |
| (0.05, −0.25, 0) | 3.8550 | 3.9978 | 4.0194 | 5.4219 | 5.4496 | 5.7251 |
| (0.1, 0.5, 0) | 3.8984 | 3.9988 | 4.0186 | 5.8025 | 5.8185 | 5.9882 |
| (0, 0, 0.25) | 3.8470 | 3.9656 | 3.9876 | 5.2313 | 5.2798 | 5.5020 |
| (0.05, 0.25, 0.125) | 3.8211 | 3.9947 | 4.0175 | 5.4164 | 5.4446 | 5.7195 |
| (0.05, 0.125, −0.125) | 3.8891 | 3.9923 | 4.0169 | 5.3618 | 5.4021 | 5.6475 |
| (0.05, −0.125, 0.125) | 3.8903 | 3.9910 | 4.0153 | 5.3629 | 5.4029 | 5.6488 |
| (0.05, −0.25, −0.125) | 3.8227 | 3.9928 | 4.0152 | 5.4186 | 5.4465 | 5.7209 |
| (0.1, 0.25, 0.25) | 3.8250 | 3.9857 | 4.0126 | 5.6921 | 5.7321 | 5.8868 |
| (0, 0.125, 0.125) | 3.8043 | 3.9872 | 4.0126 | 5.2421 | 5.2784 | 5.5766 |
| (0, 0.125, −0.125) | 3.8466 | 3.9875 | 4.0115 | 5.2528 | 5.2902 | 5.5643 |
| (0.05, 0.375, 0) | 3.8412 | 3.9936 | 4.0106 | 5.4959 | 5.5149 | 5.7835 |
| (0.1, −0.25, −0.25) | 3.8260 | 3.9829 | 4.0093 | 5.6972 | 5.7364 | 5.8887 |
| (0.05, −0.375, 0) | 3.8433 | 3.9926 | 4.0092 | 5.4974 | 5.5162 | 5.7858 |
| (0.05, 0.375, 0.125) | 3.8175 | 3.9897 | 4.0080 | 5.4929 | 5.5109 | 5.7952 |
| (0, 0.25, 0) | 3.7974 | 3.9876 | 4.0072 | 5.3112 | 5.3369 | 5.6450 |
| (0.05, −0.375, −0.125) | 3.8191 | 3.9882 | 4.0062 | 5.4945 | 5.5122 | 5.7975 |
| (0.05, 0.25, −0.125) | 3.8750 | 3.9876 | 4.0057 | 5.4330 | 5.4631 | 5.7062 |
| (0.05, 0.5, 0) | 3.8409 | 3.9905 | 4.0057 | 5.5350 | 5.5483 | 5.7922 |
| (0.05, −0.25, 0.125) | 3.8769 | 3.9863 | 4.0040 | 5.4348 | 5.4646 | 5.7083 |
| (0, 0, 0.375) | 3.8448 | 3.9381 | 3.9545 | 5.2478 | 5.3055 | 5.4549 |
| (0, 0.25, 0.125) | 3.7648 | 3.9799 | 3.9999 | 5.3080 | 5.3336 | 5.6438 |
| (0.05, 0.5, 0.125) | 3.8359 | 3.9840 | 3.9991 | 5.5376 | 5.5503 | 5.7936 |
| (0, 0.125, 0.25) | 3.7937 | 3.9641 | 3.9857 | 5.2507 | 5.2926 | 5.5437 |
| (0.05, 0.125, 0.25) | 3.8248 | 3.9745 | 3.9985 | 5.3578 | 5.4029 | 5.6251 |
| (0.05, 0.5, −0.125) | 3.8359 | 3.9833 | 3.9983 | 5.5374 | 5.5503 | 5.7928 |
| (0.1, 0.5, 0.25) | 3.8710 | 3.9798 | 3.9978 | 5.8119 | 5.8253 | 5.9929 |
| (0.05, 0.25, 0.25) | 3.7863 | 3.9763 | 3.9975 | 5.4236 | 5.4540 | 5.6984 |
| (0.05, −0.125, −0.25) | 3.8250 | 3.9733 | 3.9967 | 5.3597 | 5.4046 | 5.6255 |
| (0.05, 0.375, −0.125) | 3.8554 | 3.9825 | 3.9966 | 5.5077 | 5.5270 | 5.7609 |
| (0.05, −0.375, 0.125) | 3.8571 | 3.9821 | 3.9960 | 5.5093 | 5.5283 | 5.7630 |
| (0.1, 0.5, −0.25) | 3.8717 | 3.9776 | 3.9952 | 5.8113 | 5.8251 | 5.9938 |
| (0.05, −0.25, −0.25) | 3.7864 | 3.9744 | 3.9950 | 5.4260 | 5.4560 | 5.6995 |
| (0, 0.25, −0.125) | 3.8240 | 3.9773 | 3.9941 | 5.3253 | 5.3532 | 5.6251 |
| (0.05, 0, 0.25) | 3.8758 | 3.9709 | 3.9939 | 5.3393 | 5.3906 | 5.5874 |
| (0.05, 0, −0.25) | 3.8759 | 3.9708 | 3.9936 | 5.3399 | 5.3912 | 5.5870 |
| (0, 0.375, 0) | 3.7813 | 3.9777 | 3.9921 | 5.3884 | 5.4060 | 5.7049 |
| (0, 0, 0.5) | 3.8376 | 3.9258 | 3.9405 | 5.2575 | 5.3205 | 5.4328 |
| (0.05, 0.375, 0.25) | 3.7908 | 3.9728 | 3.9906 | 5.5000 | 5.5165 | 5.7843 |
| (0.1, 0, 0.25) | 3.9091 | 3.9624 | 3.9892 | 5.6130 | 5.6728 | 5.8026 |
| (0.1, 0, −0.25) | 3.9090 | 3.9623 | 3.9887 | 5.6138 | 5.6737 | 5.8019 |
| (0.05, −0.375, −0.25) | 3.7913 | 3.9709 | 3.9885 | 5.5016 | 5.5178 | 5.7861 |
| (0, 0.5, 0) | 3.7808 | 3.9741 | 3.9874 | 5.4275 | 5.4400 | 5.7084 |
| (0, 0.375, 0.125) | 3.7584 | 3.9706 | 3.9861 | 5.3851 | 5.4016 | 5.7224 |
| (0.05, 0.125, −0.25) | 3.8955 | 3.9676 | 3.9853 | 5.3758 | 5.4229 | 5.6073 |
| (0.05, −0.125, 0.25) | 3.8959 | 3.9669 | 3.9844 | 5.3767 | 5.4236 | 5.6086 |
| (0, 0.125, 0.375) | 3.7954 | 3.9385 | 3.9554 | 5.2672 | 5.3169 | 5.5022 |
| (0, 0.125, −0.25) | 3.8597 | 3.9619 | 3.9798 | 5.2683 | 5.3131 | 5.5232 |
| (0.05, 0.5, 0.25) | 3.8213 | 3.9661 | 3.9807 | 5.5438 | 5.5551 | 5.7951 |
| (0, 0.375, −0.125) | 3.7993 | 3.9676 | 3.9801 | 5.4012 | 5.4190 | 5.6782 |
| (0.05, 0.5, −0.25) | 3.8216 | 3.9650 | 3.9792 | 5.5435 | 5.5550 | 5.7940 |
| (0, 0.5, 0.125) | 3.7793 | 3.9658 | 3.9791 | 5.4299 | 5.4420 | 5.7083 |
| (0, 0.25, 0.25) | 3.7368 | 3.9583 | 3.9766 | 5.3170 | 5.3444 | 5.6228 |
| (0.05, 0.25, −0.25) | 3.8827 | 3.9619 | 3.9733 | 5.4495 | 5.4842 | 5.6775 |
| (0.05, −0.25, 0.25) | 3.8833 | 3.9613 | 3.9724 | 5.4513 | 5.4858 | 5.6796 |
| (0.1, 0.25, −0.25) | 3.9313 | 3.9597 | 3.9715 | 5.7137 | 5.7549 | 5.8846 |
| (0.1, −0.25, 0.25) | 3.9327 | 3.9597 | 3.9710 | 5.7179 | 5.7585 | 5.8884 |
| (0.05, −0.375, 0.25) | 3.8548 | 3.9603 | 3.9710 | 5.5241 | 5.5426 | 5.7410 |
| (0.05, 0.375, −0.25) | 3.8546 | 3.9600 | 3.9706 | 5.5225 | 5.5413 | 5.7393 |
| (0.05, 0.125, 0.375) | 3.8092 | 3.9507 | 3.9705 | 5.3725 | 5.4248 | 5.5855 |
| (0.05, 0.25, 0.375) | 3.7680 | 3.9527 | 3.9702 | 5.4384 | 5.4731 | 5.6719 |
| (0.05, −0.125, −0.375) | 3.8085 | 3.9497 | 3.9689 | 5.3744 | 5.4266 | 5.5858 |
| (0.05, −0.25, −0.375) | 3.7656 | 3.9509 | 3.9681 | 5.4410 | 5.4753 | 5.6728 |
| (0, 0.125, −0.375) | 3.8503 | 3.9336 | 3.9457 | 5.2829 | 5.3366 | 5.4843 |
| (0, 0.125, 0.5) | 3.8157 | 3.9248 | 3.9378 | 5.2830 | 5.3393 | 5.4751 |
| (0.1, 0.5, 0.5) | 3.8400 | 3.9508 | 3.9660 | 5.8207 | 5.8317 | 5.9961 |
| (0.05, 0.375, 0.375) | 3.7757 | 3.9501 | 3.9659 | 5.5134 | 5.5291 | 5.7602 |
| (0, 0.375, 0.25) | 3.7368 | 3.9495 | 3.9650 | 5.3926 | 5.4076 | 5.7146 |
| (0.1, 0.25, 0.5) | 3.8331 | 3.9460 | 3.9649 | 5.7105 | 5.7582 | 5.8595 |
| (0.05, 0, 0.375) | 3.8603 | 3.9463 | 3.9649 | 5.3543 | 5.4138 | 5.5415 |
| (0.05, 0, −0.375) | 3.8604 | 3.9461 | 3.9644 | 5.3548 | 5.4143 | 5.5411 |
| (0.05, −0.375, −0.375) | 3.7747 | 3.9484 | 3.9639 | 5.5152 | 5.5305 | 5.7612 |
| (0.1, −0.25, 0.5) | 3.8321 | 3.9445 | 3.9632 | 5.7159 | 5.7631 | 5.8618 |
| (0, 0.25, −0.25) | 3.8367 | 3.9511 | 3.9627 | 5.3439 | 5.3765 | 5.5943 |
| (0.05, 0.5, 0.375) | 3.8025 | 3.9451 | 3.9589 | 5.5501 | 5.5600 | 5.7942 |
| (0.05, 0.5, −0.375) | 3.8032 | 3.9440 | 3.9576 | 5.5499 | 5.5600 | 5.7933 |
| (0, 0.5, 0.25) | 3.7717 | 3.9439 | 3.9572 | 5.4361 | 5.4469 | 5.7067 |
| (0.1, 0, 0.5) | 3.8346 | 3.9329 | 3.9561 | 5.6328 | 5.6993 | 5.7394 |
| (0.05, 0.125, −0.375) | 3.8769 | 3.9426 | 3.9555 | 5.3884 | 5.4438 | 5.5694 |
| (0.05, −0.125, 0.375) | 3.8761 | 3.9423 | 3.9551 | 5.3895 | 5.4447 | 5.5704 |
| (0, 0.375, −0.25) | 3.8043 | 3.9432 | 3.9535 | 5.4173 | 5.4344 | 5.6538 |
| (0.05, 0, 0.5) | 3.8427 | 3.9354 | 3.9529 | 5.3636 | 5.4277 | 5.5198 |
| (0.05, 0.125, 0.5) | 3.8304 | 3.9367 | 3.9526 | 5.3875 | 5.4454 | 5.5601 |
| (0.05, −0.125, 0.5) | 3.8293 | 3.9361 | 3.9516 | 5.3891 | 5.4470 | 5.5607 |
| (0.05, 0.25, 0.5) | 3.8066 | 3.9358 | 3.9487 | 5.4537 | 5.4932 | 5.6536 |
| (0.05, −0.375, 0.375) | 3.8309 | 3.9388 | 3.9487 | 5.5323 | 5.5498 | 5.7312 |
| (0.05, 0.375, −0.375) | 3.8324 | 3.9384 | 3.9482 | 5.5305 | 5.5483 | 5.7301 |
| (0.05, 0.5, 0.5) | 3.7939 | 3.9346 | 3.9481 | 5.5527 | 5.5620 | 5.7925 |
| (0, 0.25, 0.375) | 3.7337 | 3.9326 | 3.9474 | 5.3341 | 5.3657 | 5.5934 |
| (0.05, −0.25, 0.5) | 3.8043 | 3.9347 | 3.9474 | 5.4561 | 5.4954 | 5.6547 |
| (0.05, 0.375, 0.5) | 3.7947 | 3.9345 | 3.9471 | 5.5262 | 5.5426 | 5.7390 |
| (0.05, 0.25, −0.375) | 3.8613 | 3.9379 | 3.9462 | 5.4590 | 5.4988 | 5.6550 |
| (0.05, −0.375, 0.5) | 3.7929 | 3.9337 | 3.9462 | 5.5280 | 5.5441 | 5.7397 |
| (0.05, −0.25, 0.375) | 3.8598 | 3.9377 | 3.9460 | 5.4611 | 5.5006 | 5.6566 |
| (0, 0.375, 0.375) | 3.7265 | 3.9237 | 3.9379 | 5.4073 | 5.4213 | 5.6850 |
| (0, 0.5, 0.375) | 3.7563 | 3.9187 | 3.9323 | 5.4425 | 5.4519 | 5.7024 |
| (0, 0.25, −0.375) | 3.8228 | 3.9231 | 3.9310 | 5.3556 | 5.3931 | 5.5710 |
| (0, 0.25, 0.5) | 3.7744 | 3.9165 | 3.9271 | 5.3509 | 5.3876 | 5.5712 |
| (0, 0.375, −0.375) | 3.7874 | 3.9168 | 3.9265 | 5.4262 | 5.4421 | 5.6440 |
| (0.5, 0, 0.5) | 3.5416 | 3.5957 | 3.6121 | 5.3262 | 5.3404 | 5.5417 |
| (0, 0.5, 0.5) | 3.7458 | 3.9070 | 3.9209 | 5.4453 | 5.4541 | 5.6996 |
| (0.2, 0, 0) | 3.8465 | 3.8806 | 3.9208 | 6.1956 | 6.2267 | 6.2625 |
| (0, 0.375, 0.5) | 3.7496 | 3.9084 | 3.9203 | 5.4215 | 5.4360 | 5.6565 |
| (0.5, 0.125, 0.5) | 3.5385 | 3.5967 | 3.6161 | 5.3304 | 5.3453 | 5.5767 |
| (0.5, 0.125, −0.375) | 3.5391 | 3.5900 | 3.6094 | 5.3321 | 5.3465 | 5.5586 |
| (0.5, 0, 0.375) | 3.5394 | 3.5932 | 3.6098 | 5.3326 | 5.3457 | 5.5339 |
| (0.2, 0.25, 0) | 3.8485 | 3.8723 | 3.9108 | 6.1897 | 6.2328 | 6.2469 |
| (0.2, −0.25, 0) | 3.8537 | 3.8712 | 3.9103 | 6.1889 | 6.2316 | 6.2614 |
| (0.5, 0.25, −0.375) | 3.5254 | 3.5719 | 3.5982 | 5.3395 | 5.3557 | 5.6313 |
| (0.5, 0.25, 0.5) | 3.5242 | 3.5819 | 3.6079 | 5.3402 | 5.3565 | 5.6440 |
| (0.5, 0.125, 0.375) | 3.5334 | 3.5991 | 3.6189 | 5.3409 | 5.3539 | 5.5763 |
| (0.5, 0.125, −0.25) | 3.5357 | 3.5816 | 3.6017 | 5.3450 | 5.3568 | 5.5446 |
| (0.5, 0, 0.25) | 3.5349 | 3.5864 | 3.6036 | 5.3482 | 5.3582 | 5.5228 |
| (0.5, 0.25, −0.25) | 3.5226 | 3.5640 | 3.5913 | 5.3495 | 5.3636 | 5.6194 |
| (0.5, 0.375, 0.5) | 3.4963 | 3.5314 | 3.5642 | 5.3497 | 5.3670 | 5.6757 |
| (0.5, 0.375, −0.375) | 3.4966 | 3.5183 | 3.5521 | 5.3499 | 5.3670 | 5.6821 |
| (0.5, 0.25, 0.375) | 3.5185 | 3.5889 | 3.6155 | 5.3513 | 5.3656 | 5.6426 |
| (0.2, −0.25, 0.25) | 3.8423 | 3.8642 | 3.8974 | 6.1912 | 6.2287 | 6.2815 |
| (0.2, 0.5, 0) | 3.8696 | 3.8751 | 3.8971 | 6.2065 | 6.2147 | 6.2505 |
| (0.5, 0.5, 0.5) | 3.4715 | 3.4805 | 3.5101 | 5.3535 | 5.3712 | 5.6846 |
| (0.2, 0.25, −0.25) | 3.8394 | 3.8614 | 3.8949 | 6.1840 | 6.2231 | 6.2746 |
| (0.2, 0, 0.25) | 3.8375 | 3.8580 | 3.8932 | 6.1939 | 6.2269 | 6.2478 |
| (0.5, 0.5, 0.375) | 3.4705 | 3.4805 | 3.5101 | 5.3573 | 5.3742 | 5.6896 |
| (0.2, 0, −0.25) | 3.8366 | 3.8576 | 3.8920 | 6.1904 | 6.2250 | 6.2501 |
| (0.5, 0.125, 0.25) | 3.5274 | 3.5959 | 3.6166 | 5.3575 | 5.3673 | 5.5654 |
| (0.5, 0.375, 0.375) | 3.4928 | 3.5423 | 3.5751 | 5.3579 | 5.3737 | 5.6758 |
| (0.5, 0.375, −0.25) | 3.4947 | 3.5105 | 3.5461 | 5.3584 | 5.3738 | 5.6884 |
| (0.2, 0.25, 0.25) | 3.8181 | 3.8552 | 3.8903 | 6.1784 | 6.2274 | 6.2738 |
| (0.2, −0.25, −0.25) | 3.8192 | 3.8532 | 3.8886 | 6.1819 | 6.2312 | 6.2837 |
| (0.5, 0.125, −0.125) | 3.5314 | 3.5769 | 3.5979 | 5.3615 | 5.3702 | 5.5405 |
| (0.2, 0.5, 0.25) | 3.8556 | 3.8574 | 3.8865 | 6.1965 | 6.2420 | 6.2554 |
| (0.5, 0, 0.125) | 3.5320 | 3.5786 | 3.5966 | 5.3638 | 5.3708 | 5.5159 |
| (0.5, 0.25, −0.125) | 3.5180 | 3.5647 | 3.5929 | 5.3645 | 5.3757 | 5.6176 |
| (0.2, 0.5, −0.25) | 3.8542 | 3.8563 | 3.8834 | 6.2017 | 6.2461 | 6.2485 |
| (0.5, 0.25, 0.25) | 3.5121 | 3.5901 | 3.6176 | 5.3664 | 5.3777 | 5.6390 |
| (0.5, 0.5, 0.25) | 3.4702 | 3.4840 | 3.5158 | 5.3664 | 5.3816 | 5.7033 |
| (0.5, 0.375, 0.25) | 3.4881 | 3.5479 | 3.5813 | 5.3698 | 5.3833 | 5.6857 |
| (0.5, 0.375, −0.125) | 3.4914 | 3.5193 | 3.5548 | 5.3702 | 5.3834 | 5.6951 |
| (0.5, 0, 0) | 3.5314 | 3.5750 | 3.5933 | 5.3703 | 5.3759 | 5.5137 |
| (0.5, 0.125, 0.125) | 3.5253 | 3.5882 | 3.6096 | 5.3705 | 5.3776 | 5.5546 |
| (0.5, 0.125, 0) | 3.5275 | 3.5800 | 3.6015 | 5.3721 | 5.3788 | 5.5451 |
| (0.5, 0.5, 0.125) | 3.4703 | 3.4928 | 3.5267 | 5.3757 | 5.3891 | 5.7196 |
| (0.5, 0.25, 0) | 3.5130 | 3.5741 | 3.6025 | 5.3758 | 5.3849 | 5.6243 |
| (0.5, 0.25, 0.125) | 3.5100 | 3.5846 | 3.6127 | 5.3766 | 5.3857 | 5.6333 |
| (0.5, 0.375, 0.125) | 3.4862 | 3.5460 | 3.5800 | 5.3784 | 5.3902 | 5.6972 |
| (0.5, 0.375, 0) | 3.4880 | 3.5353 | 3.5700 | 5.3785 | 5.3902 | 5.7002 |
| (0.2, 0.5, 0.5) | 3.8232 | 3.8386 | 3.8707 | 6.2024 | 6.2429 | 6.2835 |

BoltzTraP2 returned 4.0332 eV for the valence band's top and 5.2163 eV for the conduction band's bottom. Their difference is a gap of 1.183 eV, against 1.167 eV in the run that relaxed the cell, which had rVV10 and other settings, and no Hubbard term. The gap is left as it is, with no hybrid's correction.

A series can swing between its points, so 36 further k-points beside the edges were calculated and kept out of the fit:

| k | V1 calculated | V1 fitted | C1 calculated | C1 fitted |
| --- | --- | --- | --- | --- |
| (0.003, −0.018, −0.011) | 4.0287 | 4.0287 | 5.2173 | 5.2172 |
| (−0.016, −0.013, 0.028) | 4.0287 | 4.0288 | 5.2283 | 5.2286 |
| (−0.01, 0.048, −0.071) | 4.0245 | 4.0246 | 5.2272 | 5.2274 |
| (−0.041, 0.088, 0.057) | 4.0272 | 4.0271 | 5.3042 | 5.3046 |
| (0.003, −0.018, 0.239) | 3.9903 | 3.9902 | 5.2323 | 5.2324 |
| (−0.016, −0.013, 0.278) | 3.9802 | 3.9801 | 5.2473 | 5.2477 |
| (−0.01, 0.048, 0.179) | 4.0059 | 4.0060 | 5.2297 | 5.2297 |
| (−0.041, 0.088, 0.307) | 3.9801 | 3.9800 | 5.3196 | 5.3198 |
| (0.003, −0.018, 0.489) | 3.9406 | 3.9406 | 5.2585 | 5.2584 |
| (−0.016, −0.013, −0.472) | 3.9432 | 3.9431 | 5.2678 | 5.2679 |
| (−0.01, 0.048, 0.429) | 3.9467 | 3.9467 | 5.2599 | 5.2600 |
| (−0.041, 0.088, −0.443) | 3.9489 | 3.9487 | 5.3439 | 5.3440 |
| (0.003, 0.232, −0.011) | 4.0097 | 4.0096 | 5.3012 | 5.3012 |
| (−0.016, 0.237, 0.028) | 4.0105 | 4.0104 | 5.3129 | 5.3129 |
| (−0.01, 0.298, −0.071) | 3.9960 | 3.9961 | 5.3534 | 5.3534 |
| (−0.041, 0.338, 0.057) | 4.0079 | 4.0078 | 5.4388 | 5.4383 |
| (0.003, 0.232, 0.239) | 3.9809 | 3.9808 | 5.3050 | 5.3051 |
| (−0.016, 0.237, 0.278) | 3.9733 | 3.9731 | 5.3236 | 5.3236 |
| (−0.01, 0.298, 0.179) | 3.9868 | 3.9868 | 5.3453 | 5.3451 |
| (−0.041, 0.338, 0.307) | 3.9731 | 3.9729 | 5.4529 | 5.4524 |
| (0.103, −0.018, −0.011) | 4.0200 | 4.0202 | 5.6246 | 5.6258 |
| (0.084, −0.013, 0.028) | 4.0270 | 4.0265 | 5.5062 | 5.5032 |
| (0.09, 0.048, −0.071) | 4.0224 | 4.0215 | 5.5482 | 5.5464 |
| (0.059, 0.088, 0.057) | 4.0305 | 4.0304 | 5.3793 | 5.3785 |
| (0.103, 0.232, −0.011) | 4.0261 | 4.0256 | 5.7029 | 5.7032 |
| (0.084, 0.237, 0.028) | 4.0313 | 4.0323 | 5.5873 | 5.5874 |
| (0.09, 0.298, −0.071) | 4.0186 | 4.0171 | 5.6673 | 5.6683 |
| (0.059, 0.338, 0.057) | 4.0192 | 4.0194 | 5.5124 | 5.5129 |
| (0.103, 0.482, −0.011) | 4.0181 | 4.0179 | 5.8193 | 5.8181 |
| (0.084, 0.487, 0.028) | 4.0186 | 4.0193 | 5.7074 | 5.7110 |
| (0.09, −0.452, −0.071) | 4.0190 | 4.0193 | 5.7373 | 5.7400 |
| (0.059, −0.412, 0.057) | 4.0081 | 4.0083 | 5.5589 | 5.5599 |
| (0.103, −0.268, −0.011) | 4.0248 | 4.0247 | 5.7270 | 5.7264 |
| (0.084, −0.263, 0.028) | 4.0238 | 4.0236 | 5.6101 | 5.6108 |
| (0.09, −0.202, −0.071) | 4.0285 | 4.0297 | 5.6058 | 5.6063 |
| (0.059, −0.162, 0.057) | 4.0238 | 4.0235 | 5.4159 | 5.4157 |

Over all the bands, weighted by how near each level is to its edge, the root mean square miss is 1.4 meV. The series overshoots the calculated edges by 2 meV at most.

### Valleys and band edges

A valley is a minimum of a band's distance from the gap. Minima with a barrier of under 15 meV between them count as one valley, which is placed at a point of symmetry if it holds one, and its depth is that of its lowest point. These lie within 0.3 eV of their edge. Copies are those that symmetry makes, less any that are joined in that way, and more copies or bands hold more carriers at the same energy. Each band here holds one electron to a cell, since the two spins are counted apart.

| Carriers | k | Depth (eV) | Copies | Bands |
| --- | --- | --- | --- | --- |
| holes | (0, 0, 0) | 0.000 | 1 | 1 |
| holes | (0, 0, 0) | 0.027 | 1 | 1 |
| holes | (0.104, −0.167, 0.167) | 0.091 | 2 | 1 |
| holes | (0.115, −0.111, 0.125) | 0.120 | 2 | 1 |
| holes | (−0.104, 0, 0.5) | 0.215 | 2 | 1 |
| electrons | (0, 0, 0) | 0.000 | 1 | 1 |
| electrons | (0, 0, 0) | 0.039 | 1 | 1 |
| electrons | (0.5, 0, 0.5) | 0.110 | 1 | 2 |
| electrons | (0, 0, 0.5) | 0.216 | 1 | 1 |
| electrons | (0, 0, 0.5) | 0.271 | 1 | 1 |
| electrons | (0.5, 0, 0) | 0.297 | 1 | 1 |

The highest valence band is 0.52 eV wide among the calculated points, and the lowest conduction band 0.99 eV.

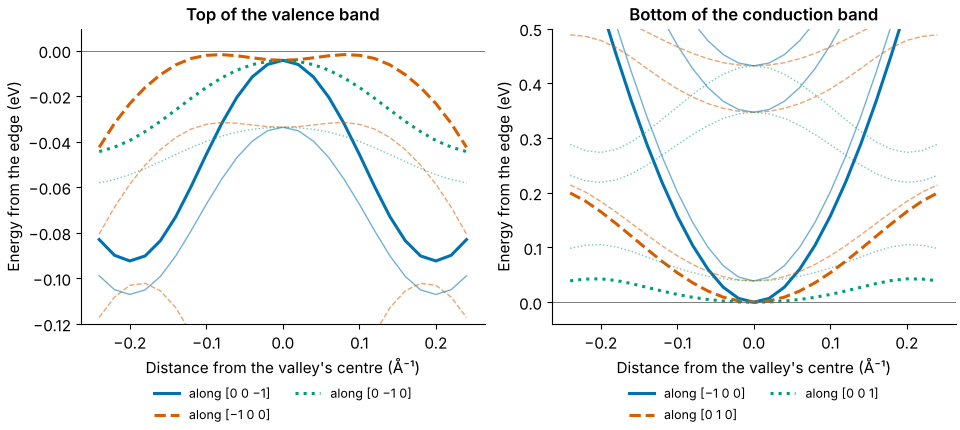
The interpolated bands of GdTlSnS4 (S16) near each edge, in r²SCAN+U, along the three principal axes of that side's conductivity. Thick lines are the band at the edge, and thin ones any of the next three that come into view. The two panels have their own scales.

The band at the holes' edge, in eV from that edge, through k = (0, 0, 0):

| Distance (Å⁻¹) | Along [0 0 −1] | Along [−1 0 0] | Along [0 −1 0] |
| --- | --- | --- | --- |
| −0.24 | −0.0830 | −0.0425 | −0.0444 |
| −0.22 | −0.0899 | −0.0320 | −0.0424 |
| −0.20 | −0.0924 | −0.0233 | −0.0395 |
| −0.18 | −0.0902 | −0.0162 | −0.0356 |
| −0.16 | −0.0835 | −0.0106 | −0.0311 |
| −0.14 | −0.0730 | −0.0063 | −0.0261 |
| −0.12 | −0.0598 | −0.0035 | −0.0210 |
| −0.10 | −0.0456 | −0.0021 | −0.0162 |
| −0.08 | −0.0321 | −0.0018 | −0.0120 |
| −0.06 | −0.0205 | −0.0023 | −0.0086 |
| −0.04 | −0.0116 | −0.0032 | −0.0062 |
| −0.02 | −0.0061 | −0.0040 | −0.0048 |
| 0.00 | −0.0043 | −0.0043 | −0.0043 |
| 0.02 | −0.0061 | −0.0040 | −0.0048 |
| 0.04 | −0.0116 | −0.0032 | −0.0062 |
| 0.06 | −0.0205 | −0.0023 | −0.0086 |
| 0.08 | −0.0321 | −0.0018 | −0.0120 |
| 0.10 | −0.0456 | −0.0021 | −0.0162 |
| 0.12 | −0.0598 | −0.0035 | −0.0210 |
| 0.14 | −0.0730 | −0.0063 | −0.0261 |
| 0.16 | −0.0835 | −0.0106 | −0.0311 |
| 0.18 | −0.0902 | −0.0162 | −0.0356 |
| 0.20 | −0.0924 | −0.0233 | −0.0395 |
| 0.22 | −0.0899 | −0.0320 | −0.0424 |
| 0.24 | −0.0830 | −0.0425 | −0.0444 |

Its rise is its mean move away from the gap at ±0.04 Å⁻¹, and a parabola has m/mₑ = 3.81 eV Å² × k² over that rise. These masses are the fitted series' at this one point, and the next section's average over all the warm carriers.

| Along | Rise (meV) | Mass (mₑ) |
| --- | --- | --- |
| [0 0 −1] | 7.30 | 0.84 |
| [−1 0 0] | −1.10 | bends towards the gap |
| [0 −1 0] | 1.90 | 3.2 |

The band at the electrons' edge, in eV from that edge, through k = (0, 0, 0):

| Distance (Å⁻¹) | Along [−1 0 0] | Along [0 1 0] | Along [0 0 1] |
| --- | --- | --- | --- |
| −0.24 | 0.7204 | 0.1997 | 0.0391 |
| −0.22 | 0.6329 | 0.1847 | 0.0423 |
| −0.20 | 0.5426 | 0.1655 | 0.0427 |
| −0.18 | 0.4532 | 0.1437 | 0.0397 |
| −0.16 | 0.3681 | 0.1207 | 0.0341 |
| −0.14 | 0.2898 | 0.0974 | 0.0273 |
| −0.12 | 0.2194 | 0.0748 | 0.0205 |
| −0.10 | 0.1574 | 0.0539 | 0.0142 |
| −0.08 | 0.1041 | 0.0356 | 0.0090 |
| −0.06 | 0.0604 | 0.0205 | 0.0050 |
| −0.04 | 0.0275 | 0.0093 | 0.0022 |
| −0.02 | 0.0070 | 0.0024 | 0.0005 |
| 0.00 | 0.0000 | 0.0000 | 0.0000 |
| 0.02 | 0.0070 | 0.0024 | 0.0005 |
| 0.04 | 0.0275 | 0.0093 | 0.0022 |
| 0.06 | 0.0604 | 0.0205 | 0.0050 |
| 0.08 | 0.1041 | 0.0356 | 0.0090 |
| 0.10 | 0.1574 | 0.0539 | 0.0142 |
| 0.12 | 0.2194 | 0.0748 | 0.0205 |
| 0.14 | 0.2898 | 0.0974 | 0.0273 |
| 0.16 | 0.3681 | 0.1207 | 0.0341 |
| 0.18 | 0.4532 | 0.1437 | 0.0397 |
| 0.20 | 0.5426 | 0.1655 | 0.0427 |
| 0.22 | 0.6329 | 0.1847 | 0.0423 |
| 0.24 | 0.7204 | 0.1997 | 0.0391 |

Its rises and masses are found in the same way.

| Along | Rise (meV) | Mass (mₑ) |
| --- | --- | --- |
| [−1 0 0] | 27.50 | 0.22 |
| [0 1 0] | 9.30 | 0.66 |
| [0 0 1] | 2.20 | 2.8 |

### Effective masses

The mass that counts for conduction averages over every valley and band that the carriers occupy. With one time τ between collisions, σ = ne²τ/m, so the calculated σ/τ and n give the tensor 1/m without any knowledge of τ.

For holes at 300 K, BoltzTraP2 returned these densities and conductivities, with σ/τ in 10¹⁶ S/(m s):

| Fermi level into the band (eV) | Holes per cm³ | xx | xy | xz | yy | yz | zz |
| --- | --- | --- | --- | --- | --- | --- | --- |
| −0.240 | 1.39×10¹⁶ | 0.0188 | −0.0002 | −0.0002 | 0.0020 | −0.0002 | 0.0226 |
| −0.220 | 3.00×10¹⁶ | 0.0407 | −0.0004 | −0.0004 | 0.0044 | −0.0005 | 0.0490 |
| −0.200 | 6.51×10¹⁶ | 0.0881 | −0.0008 | −0.0009 | 0.0095 | −0.0010 | 0.1061 |
| −0.180 | 1.41×10¹⁷ | 0.1910 | −0.0017 | −0.0020 | 0.0206 | −0.0022 | 0.2299 |
| −0.160 | 3.06×10¹⁷ | 0.4138 | −0.0037 | −0.0043 | 0.0446 | −0.0047 | 0.4981 |
| −0.140 | 6.62×10¹⁷ | 0.8962 | −0.0080 | −0.0093 | 0.0964 | −0.0101 | 1.0784 |
| −0.120 | 1.43×10¹⁸ | 1.9391 | −0.0172 | −0.0201 | 0.2084 | −0.0217 | 2.3314 |
| −0.100 | 3.09×10¹⁸ | 4.1862 | −0.0370 | −0.0432 | 0.4488 | −0.0461 | 5.0251 |
| −0.080 | 6.65×10¹⁸ | 8.9961 | −0.0784 | −0.0922 | 0.9592 | −0.0959 | 10.7617 |
| −0.060 | 1.42×10¹⁹ | 19.1475 | −0.1624 | −0.1932 | 2.0184 | −0.1904 | 22.7386 |
| −0.040 | 2.97×10¹⁹ | 39.9796 | −0.3210 | −0.3910 | 4.1187 | −0.3414 | 46.7655 |
| −0.020 | 6.00×10¹⁹ | 80.5675 | −0.5833 | −0.7442 | 7.9472 | −0.4841 | 91.4635 |

Between those rows, the 1.0×10¹⁷ holes per cm³ of a net doping of 10¹⁷ have this σ/τ, in the same unit:

```
    0.1353    -0.0012    -0.0014
   -0.0012     0.0146    -0.0015
   -0.0014    -0.0015     0.1629
```

Dividing by ne²/mₑ = 0.2818, also in that unit, gives 1/m in 1/mₑ:

```
    0.480    -0.004    -0.005
   -0.004     0.052    -0.005
   -0.005    -0.005     0.578
```

Its principal masses are 1.7 along [0 0 1], 2.1 along [1 0 0] and 19 along [0 1 0]. The conductivity mass of grains side by side is their harmonic mean, 2.70 mₑ. The Fermi level lies 0.189 eV from the edge, inside the gap, where one parabolic band of free electrons would hold 1.68×10¹⁶ per cm³. The density-of-states mass is therefore (1.00×10¹⁷/1.68×10¹⁶)^(2/3) = 3.28 mₑ.

With four different tenths of the k-points left out of the fit, though never the two at the edges, the conductivity mass is 2.703, 2.749, 2.714 and 2.700. Its largest change, 0.046 mₑ, is taken as the error from the sampling.

For electrons at 300 K, BoltzTraP2 returned these densities and conductivities, with σ/τ in 10¹⁶ S/(m s):

| Fermi level into the band (eV) | Electrons per cm³ | xx | xy | xz | yy | yz | zz |
| --- | --- | --- | --- | --- | --- | --- | --- |
| −0.173 | 1.26×10¹⁶ | 0.1488 | −0.0004 | −0.0002 | 0.0439 | −0.0030 | 0.0093 |
| −0.153 | 2.72×10¹⁶ | 0.3225 | −0.0008 | −0.0004 | 0.0952 | −0.0064 | 0.0202 |
| −0.133 | 5.90×10¹⁶ | 0.6984 | −0.0018 | −0.0008 | 0.2060 | −0.0139 | 0.0438 |
| −0.113 | 1.28×10¹⁷ | 1.5108 | −0.0039 | −0.0018 | 0.4456 | −0.0301 | 0.0947 |
| −0.093 | 2.76×10¹⁷ | 3.2604 | −0.0084 | −0.0038 | 0.9612 | −0.0647 | 0.2041 |
| −0.073 | 5.92×10¹⁷ | 7.0013 | −0.0181 | −0.0081 | 2.0621 | −0.1383 | 0.4372 |
| −0.053 | 1.26×10¹⁸ | 14.8811 | −0.0386 | −0.0172 | 4.3734 | −0.2907 | 0.9246 |
| −0.033 | 2.63×10¹⁸ | 31.0035 | −0.0804 | −0.0356 | 9.0714 | −0.5924 | 1.9068 |
| −0.013 | 5.31×10¹⁸ | 62.3492 | −0.1618 | −0.0707 | 18.0845 | −1.1428 | 3.7623 |
| +0.007 | 1.02×10¹⁹ | 118.8110 | −0.3087 | −0.1315 | 33.9152 | −2.0318 | 6.9469 |
| +0.027 | 1.83×10¹⁹ | 211.5360 | −0.5511 | −0.2253 | 58.7811 | −3.2714 | 11.8284 |
| +0.047 | 3.09×10¹⁹ | 350.8320 | −0.9192 | −0.3547 | 93.4951 | −4.7785 | 18.5819 |
| +0.067 | 4.92×10¹⁹ | 546.2970 | −1.4453 | −0.5208 | 136.9260 | −6.4149 | 27.2233 |
| +0.087 | 7.52×10¹⁹ | 810.1370 | −2.1647 | −0.7288 | 186.3220 | −8.0028 | 37.6279 |

Between those rows, the 1.0×10¹⁷ electrons per cm³ of a net doping of 10¹⁷ have this σ/τ, in the same unit:

```
    1.1835    -0.0031    -0.0014
   -0.0031     0.3491    -0.0236
   -0.0014    -0.0236     0.0742
```

Dividing by ne²/mₑ = 0.2818, also in that unit, gives 1/m in 1/mₑ:

```
    4.200    -0.011    -0.005
   -0.011     1.239    -0.084
   -0.005    -0.084     0.263
```

Its principal masses are 0.24 along [1 0 0], 0.80 along [0 1 0] and 3.9 along [0 0 1]. The conductivity mass of grains side by side is their harmonic mean, 0.526 mₑ. The Fermi level lies 0.119 eV from the edge, inside the gap, where one parabolic band of free electrons would hold 2.46×10¹⁷ per cm³. The density-of-states mass is therefore (1.00×10¹⁷/2.46×10¹⁷)^(2/3) = 0.548 mₑ.

With four different tenths of the k-points left out of the fit, though never the two at the edges, the conductivity mass is 0.5271, 0.5260, 0.5261 and 0.5263. Its largest change, 9.4×10⁻⁴ mₑ, is taken as the error from the sampling. BoltzTraP2's four fits and sums, for both carriers, took 17 s on 4 CPUs (AMD EPYC).

Hotter carriers reach further from the edge, where a band is no longer a parabola and other valleys begin:

| Carriers | T (K) | Lightest | Middle | Heaviest | Conductivity mass | Density-of-states mass |
| --- | --- | --- | --- | --- | --- | --- |
| holes | 300 | 1.73 | 2.08 | 19.4 | 2.70 | 3.28 |
| holes | 600 | 2.21 | 3.08 | 24.2 | 3.67 | 3.17 |
| holes | 900 | 2.42 | 4.60 | 24.0 | 4.47 | 3.09 |
| electrons | 300 | 0.238 | 0.803 | 3.90 | 0.526 | 0.548 |
| electrons | 600 | 0.274 | 1.37 | 6.71 | 0.662 | 0.740 |
| electrons | 900 | 0.302 | 2.02 | 9.30 | 0.766 | 0.874 |

### The undoped crystal

A band holds carriers as N = 2(m kT/2πħ²)^(3/2) levels at its edge would, with m the density-of-states mass above. Heat then excites nᵢ = √(N_c N_v) exp(−E_g/2kT) of each kind. The gap is 1.183 eV, as these bands have it, and is kept at its value for atoms at rest.

| T (K) | N_c (per cm³) | N_v (per cm³) | E_g/2kT | nᵢ (per cm³) | Fermi level above the valence top (eV) |
| --- | --- | --- | --- | --- | --- |
| 300 | 1.02×10¹⁹ | 1.49×10²⁰ | 22.88 | 4.50×10⁹ | 0.626 |
| 600 | 4.52×10¹⁹ | 4.00×10²⁰ | 11.44 | 1.45×10¹⁵ | 0.648 |
| 900 | 1.07×10²⁰ | 7.07×10²⁰ | 7.63 | 1.34×10¹⁷ | 0.665 |

### The Hall effect

With one kind of carrier alone, a Hall measurement gives n/r in place of the carriers' density n. With one time between collisions, the factor r is 1 for a single parabolic band, and departs from it where bands are warped or where light and heavy carriers conduct together. The sums were taken on a mesh of 135×45×33. For each carrier, S is the sum of v²(−∂f/∂E) along an axis, in 1/mₑ, and A is that of the slopes times the band's curvature in the plane of two axes, in 1/mₑ². For a field along axis 3, r₃ = A₁₂/(S₁S₂), and likewise for the others. None is given where the carriers would have to move along an axis with a mass over 3, since they would hop. A time that changes with energy would raise r. The fit and these sums took 12 s on 16 CPUs (AMD EPYC).

For holes, axes 1, 2 and 3 lie along [0 0 −1], [−1 0 0] and [0 −1 0].

| T (K) | Per cm³ | S₁ | S₂ | S₃ | A₂₃ | A₁₃ | A₁₂ | r₃ |
| --- | --- | --- | --- | --- | --- | --- | --- | --- |
| 300 | 10¹⁷ | 0.5784 | 0.4800 | 0.05161 | 0.01815 | 0.02640 | 0.2386 | 0.86 |
| 300 | 10¹⁹ | 0.5721 | 0.4794 | 0.05079 | 0.01804 | 0.02550 | 0.2353 | 0.86 |
| 300 | 10²⁰ | 0.5176 | 0.4741 | 0.04433 | 0.01729 | 0.01876 | 0.2073 | 0.84 |
| 600 | 10¹⁷ | 0.3251 | 0.4514 | 0.04150 | 0.01604 | 0.01247 | 0.1406 | 0.96 |
| 600 | 10¹⁹ | 0.3227 | 0.4512 | 0.04141 | 0.01602 | 0.01234 | 0.1397 | 0.96 |
| 600 | 10²⁰ | 0.3024 | 0.4488 | 0.04074 | 0.01585 | 0.01134 | 0.1320 | 0.97 |
| 900 | 10¹⁷ | 0.2174 | 0.4118 | 0.04221 | 0.01190 | 0.009237 | 0.09912 | 1.11 |
| 900 | 10¹⁹ | 0.2163 | 0.4115 | 0.04221 | 0.01187 | 0.009200 | 0.09872 | 1.11 |
| 900 | 10²⁰ | 0.2069 | 0.4089 | 0.04221 | 0.01159 | 0.008894 | 0.09522 | 1.13 |

For electrons, axes 1, 2 and 3 lie along [−1 0 0], [0 1 0] and [0 0 1].

| T (K) | Per cm³ | S₁ | S₂ | S₃ | A₂₃ | A₁₃ | A₁₂ | r₃ |
| --- | --- | --- | --- | --- | --- | --- | --- | --- |
| 300 | 10¹⁷ | 4.201 | 1.246 | 0.2561 | 0.3034 | 1.107 | 5.361 | 1.02 |
| 300 | 10¹⁹ | 4.141 | 1.188 | 0.2371 | 0.2619 | 1.013 | 5.065 | 1.03 |
| 300 | 10²⁰ | 3.728 | 0.7930 | 0.1622 | 0.1082 | 0.6333 | 3.229 | 1.09 |
| 600 | 10¹⁷ | 3.650 | 0.7314 | 0.1493 | 0.1305 | 0.6025 | 2.986 | 1.12 |
| 600 | 10¹⁹ | 3.623 | 0.7069 | 0.1443 | 0.1225 | 0.5789 | 2.873 | 1.12 |
| 600 | 10²⁰ | 3.445 | 0.5429 | 0.1128 | 0.07980 | 0.4344 | 2.130 | 1.14 |
| 900 | 10¹⁷ | 3.316 | 0.4944 | 0.1080 | 0.08928 | 0.4039 | 1.883 | 1.15 |
| 900 | 10¹⁹ | 3.305 | 0.4850 | 0.1063 | 0.08727 | 0.3958 | 1.840 | 1.15 |
| 900 | 10²⁰ | 3.213 | 0.4158 | 0.09392 | 0.07483 | 0.3378 | 1.521 | 1.14 |

### Limits

A mass's error bar is its largest change when a tenth of the k-points is left out of the fit. That covers the sampling alone, and not the functional or the model. Along [0 1 0] the holes' mass is over 3, so their motion that way would be by hopping, and band transport's values along it aren't to be believed. Along [0 0 1] the electrons' mass is over 3, so their motion that way would be by hopping, and band transport's values along it aren't to be believed. Spin–orbit coupling is left out of S16, though heavy elements make up much of a band edge in the run that relaxed the cell, so that side's mass is uncertain. Spin–orbit coupling is left out, though it's strong in the open f shell of Gd. So the moments are of spin alone, and wherever f states carry the current these values may be off by far more than their error bars. Any open shell's filling is the one in which the run settled, and wasn't compared with others. No Boltzmann mobility is given. Moments that heat has disordered would scatter the carriers and change their bands, which this calculation leaves out. Whether the crystal can be doped is a question for its defects.

## Thermoelectric transport in GdTlSnS4 (S16)

The bands are VASP's, in r²SCAN, with a Hubbard U where the polymorph has one.

The values are those of state S16, which stands for the polymorph. The bands, and any rates of scattering, are those of the calculation of the carriers.

### From the bands alone

The Seebeck coefficient S is the mean entropy that a carrier takes with it, over its charge. It depends on how the time between collisions changes with energy, and not on its size, so with few carriers, all of one kind, the bands nearly settle it. Rigid bands are filled to each doping. Two simple models show how much it hangs on the scattering: one time for all carriers, and a rate in proportion to the density of states, as sound waves give. σ/τ is the conductivity for each second of that one time. A mean S is tr(σS)/tr σ, in which each direction counts by its conductivity, so off-diagonal terms can put it outside the three entries shown. The second model's rate can turn the sign of S, which is that model's doing and no prediction. Where heat excites about as many carriers as the doping gives, electrons and holes cancel in S, which then hangs on the gap and on the ratio of their times.

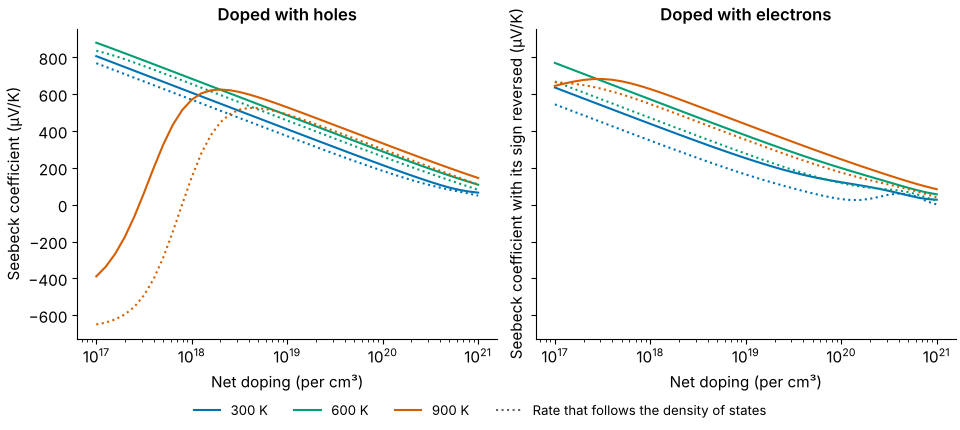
The Seebeck coefficient of GdTlSnS4 (S16) from its bands alone, for grains side by side. Solid lines give every carrier the same time between collisions, and dotted ones a rate of scattering in proportion to the density of states.

With holes, BoltzTraP2's sums give the following, with S in μV/K:

| T (K) | Net doping per cm³ | Fermi level into the band (eV) | S xx | S yy | S zz | Mean S | Mean S in the second model | σ/τ (S/(m s)) |
| --- | --- | --- | --- | --- | --- | --- | --- | --- |
| 300 | 10¹⁷ | −0.189 | +838 | +786 | +782 | +806 | +768 | 1.04×10¹⁵ |
| 300 | 3×10¹⁷ | −0.160 | +743 | +691 | +687 | +712 | +673 | 3.13×10¹⁵ |
| 300 | 10¹⁸ | −0.129 | +640 | +587 | +584 | +608 | +570 | 1.04×10¹⁶ |
| 300 | 3×10¹⁸ | −0.101 | +545 | +493 | +489 | +513 | +475 | 3.12×10¹⁶ |
| 300 | 10¹⁹ | −0.069 | +442 | +390 | +385 | +410 | +372 | 1.04×10¹⁷ |
| 300 | 3×10¹⁹ | −0.040 | +348 | +298 | +290 | +316 | +280 | 3.06×10¹⁷ |
| 300 | 10²⁰ | −0.004 | +247 | +203 | +186 | +215 | +184 | 9.72×10¹⁷ |
| 300 | 3×10²⁰ | +0.036 | +160 | +138 | +90 | +128 | +109 | 2.56×10¹⁸ |
| 300 | 10²¹ | +0.112 | +74 | +130 | +29 | +65 | +49 | 6.41×10¹⁸ |
| 600 | 10¹⁷ | −0.429 | +904 | +911 | +840 | +879 | +835 | 7.69×10¹⁴ |
| 600 | 3×10¹⁷ | −0.372 | +813 | +824 | +746 | +787 | +757 | 2.31×10¹⁵ |
| 600 | 10¹⁸ | −0.310 | +710 | +721 | +642 | +683 | +655 | 7.68×10¹⁵ |
| 600 | 3×10¹⁸ | −0.253 | +615 | +627 | +547 | +589 | +560 | 2.30×10¹⁶ |
| 600 | 10¹⁹ | −0.190 | +511 | +523 | +443 | +485 | +457 | 7.66×10¹⁶ |
| 600 | 3×10¹⁹ | −0.133 | +417 | +430 | +349 | +391 | +363 | 2.28×10¹⁷ |
| 600 | 10²⁰ | −0.067 | +313 | +331 | +245 | +289 | +261 | 7.44×10¹⁷ |
| 600 | 3×10²⁰ | 0.000 | +220 | +247 | +152 | +198 | +172 | 2.10×10¹⁸ |
| 600 | 10²¹ | +0.098 | +121 | +157 | +64 | +108 | +81 | 6.00×10¹⁸ |
| 900 | 10¹⁷ | −0.637 | −489 | −531 | +508 | −389 | −650 | 4.63×10¹⁵ |
| 900 | 3×10¹⁷ | −0.590 | −97 | −210 | +661 | +35 | −508 | 4.09×10¹⁵ |
| 900 | 10¹⁸ | −0.507 | +534 | +487 | +666 | +570 | +150 | 7.07×10¹⁵ |
| 900 | 3×10¹⁸ | −0.423 | +625 | +645 | +586 | +614 | +512 | 1.92×10¹⁶ |
| 900 | 10¹⁹ | −0.330 | +547 | +577 | +484 | +528 | +490 | 6.30×10¹⁶ |
| 900 | 3×10¹⁹ | −0.244 | +454 | +486 | +389 | +436 | +403 | 1.88×10¹⁷ |
| 900 | 10²⁰ | −0.148 | +351 | +384 | +286 | +333 | +301 | 6.18×10¹⁷ |
| 900 | 3×10²⁰ | −0.054 | +257 | +292 | +193 | +241 | +208 | 1.78×10¹⁸ |
| 900 | 10²¹ | +0.069 | +157 | +193 | +97 | +145 | +110 | 5.28×10¹⁸ |

With four different tenths of the k-points left out of the fit, the mean S at 300 K and 10¹⁹ holes per cm³ is +409.1, +409.6, +410.1 and +409.6.

With electrons, BoltzTraP2's sums give the following, with S in μV/K:

| T (K) | Net doping per cm³ | Fermi level into the band (eV) | S xx | S yy | S zz | Mean S | Mean S in the second model | σ/τ (S/(m s)) |
| --- | --- | --- | --- | --- | --- | --- | --- | --- |
| 300 | 10¹⁷ | −0.119 | −644 | −617 | −607 | −636 | −545 | 5.36×10¹⁵ |
| 300 | 3×10¹⁷ | −0.091 | −549 | −523 | −512 | −542 | −450 | 1.61×10¹⁶ |
| 300 | 10¹⁸ | −0.059 | −447 | −420 | −410 | −439 | −348 | 5.34×10¹⁶ |
| 300 | 3×10¹⁸ | −0.029 | −355 | −327 | −318 | −347 | −257 | 1.59×10¹⁷ |
| 300 | 10¹⁹ | +0.006 | −260 | −230 | −224 | −252 | −164 | 5.23×10¹⁷ |
| 300 | 3×10¹⁹ | +0.046 | −188 | −150 | −151 | −178 | −91 | 1.50×10¹⁸ |
| 300 | 10²⁰ | +0.101 | −133 | −79 | −86 | −122 | −30 | 4.40×10¹⁸ |
| 300 | 3×10²⁰ | +0.166 | −86 | −25 | −17 | −77 | −52 | 1.09×10¹⁹ |
| 300 | 10²¹ | +0.339 | −24 | −63 | −62 | −27 | −1 | 2.98×10¹⁹ |
| 600 | 10¹⁷ | −0.316 | −782 | −719 | −721 | −770 | −669 | 4.26×10¹⁵ |
| 600 | 3×10¹⁷ | −0.259 | −687 | −624 | −628 | −675 | −574 | 1.28×10¹⁶ |
| 600 | 10¹⁸ | −0.197 | −584 | −520 | −524 | −572 | −471 | 4.25×10¹⁶ |
| 600 | 3×10¹⁸ | −0.139 | −490 | −426 | −430 | −478 | −377 | 1.27×10¹⁷ |
| 600 | 10¹⁹ | −0.075 | −388 | −324 | −329 | −376 | −277 | 4.20×10¹⁷ |
| 600 | 3×10¹⁹ | −0.014 | −299 | −234 | −241 | −287 | −192 | 1.23×10¹⁸ |
| 600 | 10²⁰ | +0.062 | −209 | −144 | −153 | −199 | −117 | 3.85×10¹⁸ |
| 600 | 3×10²⁰ | +0.151 | −131 | −78 | −95 | −125 | −84 | 1.03×10¹⁹ |
| 600 | 10²¹ | +0.329 | −53 | −78 | −119 | −56 | −21 | 2.91×10¹⁹ |
| 900 | 10¹⁷ | −0.490 | −685 | −658 | +57 | −645 | −665 | 7.68×10¹⁵ |
| 900 | 3×10¹⁷ | −0.443 | −702 | −653 | −329 | −683 | −631 | 1.32×10¹⁶ |
| 900 | 10¹⁸ | −0.361 | −637 | −581 | −553 | −627 | −546 | 3.75×10¹⁶ |
| 900 | 3×10¹⁸ | −0.276 | −547 | −490 | −509 | −539 | −454 | 1.11×10¹⁷ |
| 900 | 10¹⁹ | −0.182 | −445 | −388 | −413 | −437 | −352 | 3.66×10¹⁷ |
| 900 | 3×10¹⁹ | −0.093 | −352 | −296 | −323 | −344 | −263 | 1.09×10¹⁸ |
| 900 | 10²⁰ | +0.010 | −253 | −201 | −234 | −246 | −175 | 3.50×10¹⁸ |
| 900 | 3×10²⁰ | +0.124 | −166 | −130 | −176 | −163 | −112 | 9.78×10¹⁸ |
| 900 | 10²¹ | +0.315 | −82 | −90 | −152 | −84 | −40 | 2.81×10¹⁹ |

With four different tenths of the k-points left out of the fit, the mean S at 300 K and 10¹⁹ electrons per cm³ is −252.5, −252.1, −252.2 and −252.2.

### Limits

The error bar on a Seebeck coefficient from the bands alone is its largest change when a tenth of the k-points is left out of the fit. That covers the sampling alone, and not the functional or the model. Along [0 1 0] the holes' mass is over 3, so their motion that way would be by hopping, and band transport's values along it aren't to be believed. Along [0 0 1] the electrons' mass is over 3, so their motion that way would be by hopping, and band transport's values along it aren't to be believed. Spin–orbit coupling is left out of S16, though heavy elements make up much of a band edge in the run that relaxed the cell, so that side's mass is uncertain. U − J is 4.9 eV on Gd f, as fixed by linear response in this compound. The moments were started parallel, which needn't be the lowest order, and the cell ended with 28.0 μB. That state is kept at every temperature. That parts the two spins' edges by 29 meV for holes and 39 meV for electrons. Once heat disorders the moments both spins would count alike, which can double a band's effective density of states and add up to (k/e) ln 2 to the size of its Seebeck coefficient. Spin–orbit coupling is left out, though it's strong in the open f shell of Gd. So the moments are of spin alone, and wherever f states carry the current these values may be off by far more than their error bars. Any open shell's filling is the one in which the run settled, and wasn't compared with others. No power factor is given. Moments that heat has disordered would scatter the carriers and change their bands, which this calculation leaves out. The bands are taken as rigid, and as they are at 0 K. Whether the crystal can be doped so far, or survives these temperatures, isn't decided here.
